# Simulated properties of La2Cr5O18, polymorph S3

The nominal charges in La2Cr5O18 are La +3, Cr +6 and O -2. A structure search gave the polymorphs and their orderings their names. “The learned potential” is the interatomic potential of that search. Our DFT code, like VASP, is a plane-wave DFT code. These logs supplement a report on the compound, whose other calculations supply the inputs that aren't derived here.

S3, an ordered state, as relaxed in r²SCAN+rVV10 with no U, in fractional coordinates:
P1; a 8.941, b 9.013, c 10.763, α 68.6, β 70.8, γ 85.5
La 0.719 0.186 0.126
La 0.126 0.792 0.590
La 0.779 0.113 0.684
La 0.167 0.707 0.162
Cr 0.517 0.750 0.279
Cr 0.380 0.136 0.976
Cr 0.752 0.453 0.336
Cr 0.189 0.384 0.524
Cr 0.996 0.987 0.886
Cr 0.455 0.786 0.757
Cr 0.402 0.175 0.392
Cr 0.707 0.517 0.769
Cr 0.136 0.433 0.958
Cr 0.898 0.906 0.395
O 0.903 0.559 0.312
O 0.985 0.326 0.984
O 0.836 0.097 0.911
O 0.585 0.564 0.361
O 0.444 0.737 0.164
O 0.248 0.068 0.424
O 0.179 0.499 0.610
O 0.903 0.051 0.248
O 0.774 0.409 0.199
O 0.558 0.072 0.391
O 0.378 0.786 0.402
O 0.150 0.597 0.827
O 0.058 0.794 0.372
O 0.725 0.291 0.473
O 0.656 0.887 0.203
O 0.481 0.133 0.076
O 0.306 0.325 0.921
O 0.991 0.837 0.030
O 0.856 0.642 0.703
O 0.032 0.267 0.589
O 0.742 0.797 0.454
O 0.533 0.608 0.743
O 0.348 0.860 0.657
O 0.242 0.997 0.066
O 0.124 0.473 0.095
O 0.152 0.094 0.829
O 0.740 0.385 0.697
O 0.499 0.108 0.838
O 0.354 0.754 0.920
O 0.207 0.490 0.363
O 0.983 0.925 0.759
O 0.675 0.432 0.936
O 0.605 0.904 0.709
O 0.449 0.307 0.235
O 0.357 0.270 0.517
O 0.912 0.973 0.518
La has 8 or 9 O at 2.41–2.66 Å; Cr has 4 O at 1.58–1.77 Å.
By those neighbours, the La polyhedra share corners and edges with one another and form isolated groups; the Cr polyhedra share corners with one another and form isolated groups. All the bonds between cations and anions together form a three-dimensional network.

A calculation below may use another cell or other axes, or relax the structure again.

## Charges and bonding of La2Cr5O18 in polymorph S3

It is one ordered structure, in space group P1.

Bader's analysis divides space at the surfaces across which the electron density has no gradient, so that each nucleus has a basin. The basins were found in the density of all electrons, rebuilt from the projector-augmented waves, with the weights of Yu and Trinkle in critic2. The smooth valence density was then added up in them, since a grid can't resolve the cusps at the nuclei.

The cell has 50 atoms, and these vectors in Å, which fix the axes x, y and z and all fractional coordinates: a₁ = (8.9408, -0.0002, -0.0039); a₂ = (0.7070, 8.9848, 0.0359); a₃ = (3.5405, 3.6197, 9.4972). The density is that of r²SCAN+rVV10 in VASP at 600 eV, on a 2×2×2 mesh of k-points, and is tabulated on a grid of 128×144×160 points.

```
       N       E                     dE             d eps       ncg     rms          rms(c)
DAV:   1    -0.742928309260E+03   -0.74293E+03   -0.52719E+02  7792   0.486E+02    0.749E+01
DAV:   2    -0.605330196231E+03    0.13760E+03   -0.62115E+02  6376   0.633E+02    0.363E+01
DAV:   3    -0.608924462459E+03   -0.35943E+01   -0.22935E+02  5600   0.294E+02    0.309E+01
DAV:   4    -0.605976903161E+03    0.29476E+01   -0.99904E+01  7936   0.970E+01    0.235E+01
DAV:   5    -0.605643579234E+03    0.33332E+00   -0.26239E+01  7888   0.536E+01    0.204E+01
DAV:   6    -0.603265122696E+03    0.23785E+01   -0.12477E+01  7936   0.348E+01    0.111E+01
DAV:   7    -0.602305909329E+03    0.95921E+00   -0.97968E+00  7424   0.368E+01    0.746E+00
DAV:   8    -0.602154494829E+03    0.15141E+00   -0.63454E+00  7928   0.242E+01    0.653E+00
DAV:   9    -0.602275644181E+03   -0.12115E+00   -0.26084E+00  7896   0.157E+01    0.542E+00
DAV:  10    -0.602420806066E+03   -0.14516E+00   -0.10140E+00  7904   0.917E+00    0.409E+00
DAV:  11    -0.602536163715E+03   -0.11536E+00   -0.50405E-01  7896   0.673E+00    0.298E+00
DAV:  12    -0.602487698765E+03    0.48465E-01   -0.39121E-01  7120   0.841E+00    0.219E+00
DAV:  13    -0.602456118250E+03    0.31581E-01   -0.25082E-01  7088   0.750E+00    0.174E+00
DAV:  14    -0.602460099848E+03   -0.39816E-02   -0.24059E-01  7936   0.349E+00    0.126E+00
DAV:  15    -0.602468345827E+03   -0.82460E-02   -0.10708E-01  7912   0.292E+00    0.108E+00
DAV:  16    -0.602472863877E+03   -0.45180E-02   -0.46540E-02  7912   0.156E+00    0.117E+00
DAV:  17    -0.602475100515E+03   -0.22366E-02   -0.21472E-02  7880   0.123E+00    0.125E+00
DAV:  18    -0.602478704209E+03   -0.36037E-02   -0.23255E-02  7888   0.117E+00    0.125E+00
DAV:  19    -0.602487669172E+03   -0.89650E-02   -0.31731E-02  7664   0.151E+00    0.226E+00
DAV:  20    -0.602511245140E+03   -0.23576E-01   -0.48758E-02  7872   0.184E+00    0.328E+00
DAV:  21    -0.602513402480E+03   -0.21573E-02   -0.23428E-02  7824   0.137E+00    0.337E+00
DAV:  22    -0.602513842208E+03   -0.43973E-03   -0.86958E-03  7760   0.633E-01    0.354E+00
DAV:  23    -0.602526028391E+03   -0.12186E-01   -0.11878E-02  7552   0.658E-01    0.394E+00
DAV:  24    -0.602519894339E+03    0.61341E-02   -0.42476E-03  6912   0.737E-01    0.366E+00
DAV:  25    -0.602503417923E+03    0.16476E-01   -0.45099E-03  6840   0.735E-01    0.311E+00
DAV:  26    -0.602469514084E+03    0.33904E-01   -0.26517E-01  7584   0.495E+00    0.115E+00
DAV:  27    -0.602477754950E+03   -0.82409E-02   -0.12962E-01  7704   0.342E+00    0.665E-01
DAV:  28    -0.602493411487E+03   -0.15657E-01   -0.78344E-02  7688   0.225E+00    0.239E+00
DAV:  29    -0.602494618902E+03   -0.12074E-02   -0.37519E-02  7752   0.176E+00    0.246E+00
DAV:  30    -0.602499592747E+03   -0.49738E-02   -0.19016E-02  7800   0.961E-01    0.261E+00
DAV:  31    -0.602487340087E+03    0.12253E-01   -0.10703E-02  6800   0.135E+00    0.168E+00
DAV:  32    -0.602479114863E+03    0.82252E-02   -0.17547E-02  7936   0.935E-01    0.943E-01
DAV:  33    -0.602483720101E+03   -0.46052E-02   -0.60440E-03  7296   0.990E-01    0.137E+00
DAV:  34    -0.602482557787E+03    0.11623E-02   -0.69018E-04  6976   0.265E-01    0.124E+00
DAV:  35    -0.602480688339E+03    0.18694E-02   -0.13224E-03  6768   0.285E-01    0.959E-01
DAV:  36    -0.602480677226E+03    0.11113E-04   -0.49764E-04  6792   0.195E-01    0.933E-01
DAV:  37    -0.602480240257E+03    0.43697E-03   -0.25183E-04  5624   0.138E-01    0.868E-01
DAV:  38    -0.602479944495E+03    0.29576E-03   -0.26468E-04  5616   0.127E-01    0.822E-01
DAV:  39    -0.602479170041E+03    0.77445E-03   -0.59475E-04  6280   0.203E-01    0.702E-01
DAV:  40    -0.602478346427E+03    0.82361E-03   -0.16556E-03  6960   0.259E-01    0.546E-01
DAV:  41    -0.602477953469E+03    0.39296E-03   -0.13484E-03  7104   0.267E-01    0.355E-01
DAV:  42    -0.602477878883E+03    0.74586E-04   -0.65183E-04  6832   0.228E-01    0.283E-01
DAV:  43    -0.602477874931E+03    0.39520E-05   -0.43779E-04  6096   0.176E-01    0.222E-01
DAV:  44    -0.602477859076E+03    0.15855E-04   -0.23905E-04  6016   0.141E-01    0.184E-01
DAV:  45    -0.602477859342E+03   -0.26583E-06   -0.35330E-04  6072   0.157E-01    0.139E-01
DAV:  46    -0.602477894947E+03   -0.35605E-04   -0.27323E-04  6216   0.137E-01    0.139E-01
DAV:  47    -0.602477945192E+03   -0.50245E-04   -0.19419E-04  5672   0.147E-01    0.170E-01
DAV:  48    -0.602477951299E+03   -0.61070E-05   -0.10394E-04  4968   0.121E-01
   1 F= -.60247795E+03 E0= -.60247795E+03  d E =-.245201E-12
```

This is critic2's table, with the atoms in order of atomic number. Volumes are in bohr³, each of 0.14818 Å³. The last column has the valence electrons in each basin, and the columns cp, ncp and mult, which label the sites, aren't used. Nor are Pop and Lap, the sums of the whole density and its Laplacian, which the cusps spoil.

```
* Integrated atomic properties
# Integrable properties 1 to 4
# Id   cp   ncp   Name  Z   mult     Volume            Pop             Lap          electrons
  1    1    1      O    8   --   1.12552264E+02  8.77718463E+00 -4.07077317E-01  6.81198869E+00
  2    2    2      O    8   --   1.10786357E+02  8.81778603E+00  7.44634619E-02  6.82006030E+00
  3    3    3      O    8   --   1.10213646E+02  9.07577354E+00  6.19972729E-01  7.00751758E+00
  4    4    4      O    8   --   1.16848524E+02  8.95245483E+00  2.51965559E-01  6.93594018E+00
  5    5    5      O    8   --   1.35319006E+02  8.88641720E+00  5.20258607E+00  6.84179868E+00
  6    6    6      O    8   --   1.20792818E+02  8.81734462E+00  8.02136388E-02  6.83877411E+00
  7    7    7      O    8   --   1.24729309E+02  8.81472161E+00 -6.33071344E+00  6.82145106E+00
  8    8    8      O    8   --   1.21639071E+02  8.88163192E+00  2.86997842E-01  6.91610559E+00
  9    9    9      O    8   --   1.23134311E+02  8.94424422E+00 -3.86510806E+00  6.82144967E+00
  10   10   10     O    8   --   1.01327201E+02  8.76312489E+00  3.60439197E+00  6.79778287E+00
  11   11   11     O    8   --   1.07340126E+02  8.79050732E+00 -1.37445041E-01  6.82449068E+00
  12   12   12     O    8   --   1.10597753E+02  8.84343130E+00 -2.76674665E-01  6.83352725E+00
  13   13   13     O    8   --   1.05659650E+02  8.98829972E+00 -2.04195967E+00  7.02158852E+00
  14   14   14     O    8   --   1.21335828E+02  8.85524616E+00 -4.09240026E+00  6.86899450E+00
  15   15   15     O    8   --   1.06603626E+02  8.80966547E+00 -3.87457045E-02  6.80159717E+00
  16   16   16     O    8   --   1.06568710E+02  8.81078922E+00 -6.01024840E+00  6.82998696E+00
  17   17   17     O    8   --   1.18624469E+02  8.95663234E+00  3.72845701E-01  6.93973215E+00
  18   18   18     O    8   --   1.24853384E+02  8.90715676E+00  6.64268546E-01  6.91633097E+00
  19   19   19     O    8   --   1.17237320E+02  8.79773293E+00  2.32400051E-02  6.83695224E+00
  20   20   20     O    8   --   1.08755031E+02  8.83677628E+00 -3.59690862E-01  6.84934629E+00
  21   21   21     O    8   --   1.11395355E+02  8.68426893E+00  4.82908544E-01  6.69448727E+00
  22   22   22     O    8   --   1.15393338E+02  8.91060370E+00 -7.40466213E-01  6.92073971E+00
  23   23   23     O    8   --   1.05545890E+02  8.81408124E+00 -5.22918582E-01  6.83106450E+00
  24   24   24     O    8   --   1.07453114E+02  8.81135126E+00  9.31946204E-02  6.82383140E+00
  25   25   25     O    8   --   1.30604857E+02  8.89467484E+00  8.98012662E-01  6.83440956E+00
  26   26   26     O    8   --   1.15008555E+02  8.66023750E+00 -7.52865840E-01  6.70032438E+00
  27   27   27     O    8   --   1.18090231E+02  8.79115923E+00  3.28541778E+00  6.82578176E+00
  28   28   28     O    8   --   1.20089523E+02  8.85150921E+00 -3.49133030E-02  6.83448176E+00
  29   29   29     O    8   --   1.15950079E+02  8.82899443E+00 -4.58840993E-01  6.85003003E+00
  30   30   30     O    8   --   1.06885911E+02  8.81316319E+00 -2.16806336E-01  6.84828842E+00
  31   31   31     O    8   --   1.15764968E+02  9.01262296E+00  6.54060089E-01  7.03308039E+00
  32   32   32     O    8   --   1.30722861E+02  8.83163669E+00  1.14135304E+00  6.82666860E+00
  33   33   33     O    8   --   1.13549782E+02  8.79817108E+00  4.27713036E-01  6.83247565E+00
  34   34   34     O    8   --   1.19100917E+02  8.74235555E+00  8.54377586E-02  6.77297850E+00
  35   35   35     O    8   --   1.15542733E+02  8.89389422E+00 -4.55033527E-01  6.91825391E+00
  36   36   36     O    8   --   1.02600983E+02  9.02881385E+00  2.81200593E-01  7.01092010E+00
  37   37   37     Cr   24  --   5.10264041E+01  2.22568245E+01 -1.20139689E+00  1.18323167E+01
  38   38   38     Cr   24  --   5.08216686E+01  2.10160396E+01 -9.19084348E-01  1.18250212E+01
  39   39   39     Cr   24  --   5.19758488E+01  2.17947847E+01  3.73360059E+00  1.18272950E+01
  40   40   40     Cr   24  --   5.04802794E+01  2.30235832E+01  4.82747635E+00  1.18369033E+01
  41   41   41     Cr   24  --   5.08420231E+01  2.11746899E+01 -3.88238526E-01  1.18630028E+01
  42   42   42     Cr   24  --   4.97807782E+01  2.16035354E+01  1.01199739E+00  1.18212171E+01
  43   43   43     Cr   24  --   4.93242780E+01  2.10647190E+01  2.36584114E-01  1.18761701E+01
  44   44   44     Cr   24  --   5.15599342E+01  2.08433117E+01 -2.14890912E-01  1.18317594E+01
  45   45   45     Cr   24  --   5.18010600E+01  2.08384612E+01  1.02378962E+00  1.18268207E+01
  46   46   46     Cr   24  --   5.01301287E+01  2.14910979E+01 -6.84710815E-01  1.18620669E+01
  47   47   47     La   57  --   1.18007189E+02  6.80383258E+01  4.03416097E+00  8.68091602E+00
  48   48   48     La   57  --   1.19249771E+02  5.33639823E+01  3.02934456E+00  8.67536091E+00
  49   49   49     La   57  --   1.25057508E+02  5.27635089E+01 -1.99325675E+00  8.68743182E+00
  50   50   50     La   57  --   1.22727056E+02  5.34584592E+01 -4.28371078E+00  8.66048528E+00
------------------------------------------------------------------------------------------------
  Sum                            5.14140143E+03  7.61425782E+02 -2.90230062E-11  3.99999999E+02
```

critic2 took 9.2 s, reading the grids included, with 16 threads (AMD EPYC).

The basins hold 400.000 of the cell's 400 valence electrons, and fill 761.88 of its 761.88 Å³. An atom's charge is the valence count that the calculation gives it, less the electrons N in its basin. Its radius is that of a sphere of the basin's volume.

| Site | Atoms | Fractional position | Valence | N | Charge (e) | Volume (Å³) | Radius (Å) |
| --- | --- | --- | --- | --- | --- | --- | --- |
| La1 | 1 | 0.719 0.186 0.126 | 11 | 8.681 | +2.319 | 17.49 | 1.61 |
| La2 | 1 | 0.126 0.792 0.590 | 11 | 8.675 | +2.325 | 17.67 | 1.62 |
| La3 | 1 | 0.779 0.113 0.684 | 11 | 8.687 | +2.313 | 18.53 | 1.64 |
| La4 | 1 | 0.167 0.707 0.162 | 11 | 8.661 | +2.339 | 18.19 | 1.63 |
| Cr1 | 1 | 0.517 0.750 0.279 | 14 | 11.832 | +2.168 | 7.56 | 1.22 |
| Cr2 | 1 | 0.380 0.136 0.976 | 14 | 11.825 | +2.175 | 7.53 | 1.22 |
| Cr3 | 1 | 0.752 0.453 0.336 | 14 | 11.827 | +2.173 | 7.70 | 1.23 |
| Cr4 | 1 | 0.189 0.384 0.524 | 14 | 11.837 | +2.163 | 7.48 | 1.21 |
| Cr5 | 1 | 0.996 0.987 0.886 | 14 | 11.863 | +2.137 | 7.53 | 1.22 |
| Cr6 | 1 | 0.455 0.786 0.757 | 14 | 11.821 | +2.179 | 7.38 | 1.21 |
| Cr7 | 1 | 0.402 0.175 0.392 | 14 | 11.876 | +2.124 | 7.31 | 1.20 |
| Cr8 | 1 | 0.707 0.517 0.769 | 14 | 11.832 | +2.168 | 7.64 | 1.22 |
| Cr9 | 1 | 0.136 0.433 0.958 | 14 | 11.827 | +2.173 | 7.68 | 1.22 |
| Cr10 | 1 | 0.898 0.906 0.395 | 14 | 11.862 | +2.138 | 7.43 | 1.21 |
| O1 | 1 | 0.903 0.559 0.312 | 6 | 6.812 | -0.812 | 16.68 | 1.58 |
| O2 | 1 | 0.985 0.326 0.984 | 6 | 6.820 | -0.820 | 16.42 | 1.58 |
| O3 | 1 | 0.836 0.097 0.911 | 6 | 7.008 | -1.008 | 16.33 | 1.57 |
| O4 | 1 | 0.585 0.564 0.361 | 6 | 6.936 | -0.936 | 17.32 | 1.60 |
| O5 | 1 | 0.444 0.737 0.164 | 6 | 6.842 | -0.842 | 20.05 | 1.69 |
| O6 | 1 | 0.248 0.068 0.424 | 6 | 6.839 | -0.839 | 17.90 | 1.62 |
| O7 | 1 | 0.179 0.499 0.610 | 6 | 6.822 | -0.822 | 18.48 | 1.64 |
| O8 | 1 | 0.903 0.051 0.248 | 6 | 6.916 | -0.916 | 18.03 | 1.63 |
| O9 | 1 | 0.774 0.409 0.199 | 6 | 6.821 | -0.821 | 18.25 | 1.63 |
| O10 | 1 | 0.558 0.072 0.391 | 6 | 6.798 | -0.798 | 15.02 | 1.53 |
| O11 | 1 | 0.378 0.786 0.402 | 6 | 6.824 | -0.824 | 15.91 | 1.56 |
| O12 | 1 | 0.150 0.597 0.827 | 6 | 6.833 | -0.833 | 16.39 | 1.58 |
| O13 | 1 | 0.058 0.794 0.372 | 6 | 7.022 | -1.022 | 15.66 | 1.55 |
| O14 | 1 | 0.725 0.291 0.473 | 6 | 6.869 | -0.869 | 17.98 | 1.63 |
| O15 | 1 | 0.656 0.887 0.203 | 6 | 6.802 | -0.802 | 15.80 | 1.56 |
| O16 | 1 | 0.481 0.133 0.076 | 6 | 6.830 | -0.830 | 15.79 | 1.56 |
| O17 | 1 | 0.306 0.325 0.921 | 6 | 6.940 | -0.940 | 17.58 | 1.61 |
| O18 | 1 | 0.991 0.837 0.030 | 6 | 6.916 | -0.916 | 18.50 | 1.64 |
| O19 | 1 | 0.856 0.642 0.703 | 6 | 6.837 | -0.837 | 17.37 | 1.61 |
| O20 | 1 | 0.033 0.267 0.589 | 6 | 6.849 | -0.849 | 16.12 | 1.57 |
| O21 | 1 | 0.742 0.797 0.454 | 6 | 6.694 | -0.694 | 16.51 | 1.58 |
| O22 | 1 | 0.533 0.608 0.743 | 6 | 6.921 | -0.921 | 17.10 | 1.60 |
| O23 | 1 | 0.348 0.860 0.657 | 6 | 6.831 | -0.831 | 15.64 | 1.55 |
| O24 | 1 | 0.242 0.997 0.066 | 6 | 6.824 | -0.824 | 15.92 | 1.56 |
| O25 | 1 | 0.124 0.473 0.095 | 6 | 6.834 | -0.834 | 19.35 | 1.67 |
| O26 | 1 | 0.152 0.094 0.829 | 6 | 6.700 | -0.700 | 17.04 | 1.60 |
| O27 | 1 | 0.740 0.385 0.697 | 6 | 6.826 | -0.826 | 17.50 | 1.61 |
| O28 | 1 | 0.499 0.108 0.838 | 6 | 6.835 | -0.835 | 17.80 | 1.62 |
| O29 | 1 | 0.354 0.754 0.920 | 6 | 6.850 | -0.850 | 17.18 | 1.60 |
| O30 | 1 | 0.207 0.490 0.363 | 6 | 6.848 | -0.848 | 15.84 | 1.56 |
| O31 | 1 | 0.983 0.925 0.759 | 6 | 7.033 | -1.033 | 17.15 | 1.60 |
| O32 | 1 | 0.674 0.432 0.936 | 6 | 6.827 | -0.827 | 19.37 | 1.67 |
| O33 | 1 | 0.605 0.904 0.709 | 6 | 6.832 | -0.832 | 16.83 | 1.59 |
| O34 | 1 | 0.449 0.307 0.235 | 6 | 6.773 | -0.773 | 17.65 | 1.62 |
| O35 | 1 | 0.357 0.270 0.517 | 6 | 6.918 | -0.918 | 17.12 | 1.60 |
| O36 | 1 | 0.912 0.973 0.518 | 6 | 7.011 | -1.011 | 15.20 | 1.54 |

For an error bar the charges were found again in r²SCAN with lighter settings: 500 eV, a 2×2×2 mesh, a grid of 108×108×128 points and no rVV10.

```
* Integrated atomic properties
# Integrable properties 1 to 4
# Id   cp   ncp   Name  Z   mult     Volume            Pop             Lap          electrons
  1    1    1      O    8   --   1.12848733E+02  8.74536083E+00  1.03799063E+00  6.80711712E+00
  2    2    2      O    8   --   1.10845742E+02  8.80723512E+00 -6.08083017E-01  6.81487782E+00
  3    3    3      O    8   --   1.10289272E+02  8.94993188E+00 -7.38466443E+00  7.00152237E+00
  4    4    4      O    8   --   1.15844051E+02  9.04578595E+00  3.59264858E-01  6.92718041E+00
  5    5    5      O    8   --   1.34766974E+02  8.85822969E+00 -4.35666353E+00  6.83694866E+00
  6    6    6      O    8   --   1.20215798E+02  8.79816556E+00  5.00500013E-01  6.83134652E+00
  7    7    7      O    8   --   1.24186991E+02  8.85728645E+00 -2.19919153E-01  6.81501410E+00
  8    8    8      O    8   --   1.21364357E+02  8.82794892E+00  5.66138673E-01  6.91000812E+00
  9    9    9      O    8   --   1.22895338E+02  8.75110447E+00  1.27549292E+01  6.81504295E+00
  10   10   10     O    8   --   1.01157960E+02  8.84043588E+00  1.07816236E+00  6.79100729E+00
  11   11   11     O    8   --   1.07366771E+02  8.81038576E+00 -1.04063905E+00  6.81922841E+00
  12   12   12     O    8   --   1.10430105E+02  8.79413195E+00  1.45437375E-01  6.82698845E+00
  13   13   13     O    8   --   1.05825372E+02  8.99953528E+00 -2.51102911E+00  7.01569601E+00
  14   14   14     O    8   --   1.20904461E+02  8.80128803E+00 -3.66815376E+00  6.86323599E+00
  15   15   15     O    8   --   1.06652258E+02  8.84754053E+00 -1.01605564E-01  6.79482007E+00
  16   16   16     O    8   --   1.06736438E+02  8.84236440E+00  3.79380370E-01  6.82527630E+00
  17   17   17     O    8   --   1.18229157E+02  9.18702723E+00 -4.99308032E-01  6.93146478E+00
  18   18   18     O    8   --   1.24364771E+02  8.94194467E+00 -8.33677047E-01  6.91049175E+00
  19   19   19     O    8   --   1.16734957E+02  8.76174229E+00 -1.80719204E-01  6.83119589E+00
  20   20   20     O    8   --   1.08766323E+02  8.79818104E+00 -4.44665856E-01  6.84417238E+00
  21   21   21     O    8   --   1.11653045E+02  8.84923110E+00 -2.69435598E+00  6.68794962E+00
  22   22   22     O    8   --   1.15281736E+02  8.85169029E+00  1.77369682E-02  6.91258747E+00
  23   23   23     O    8   --   1.05629763E+02  8.82605836E+00  2.69484406E+00  6.82551985E+00
  24   24   24     O    8   --   1.07203551E+02  8.77108131E+00 -4.24990273E-01  6.81670930E+00
  25   25   25     O    8   --   1.30169277E+02  8.80467836E+00  4.34057768E+00  6.82809161E+00
  26   26   26     O    8   --   1.15222728E+02  8.65129269E+00 -1.13759950E+00  6.69445055E+00
  27   27   27     O    8   --   1.17303666E+02  8.83166486E+00  2.79337249E+00  6.81912272E+00
  28   28   28     O    8   --   1.20386539E+02  8.88028749E+00  3.15099868E+00  6.82950396E+00
  29   29   29     O    8   --   1.15650159E+02  8.83600928E+00  2.70759508E-01  6.84415373E+00
  30   30   30     O    8   --   1.06558268E+02  8.79763034E+00  1.18410880E+00  6.84166887E+00
  31   31   31     O    8   --   1.15321280E+02  9.17457905E+00 -6.86203506E-01  7.02664203E+00
  32   32   32     O    8   --   1.29947224E+02  8.79750445E+00 -1.38053821E+00  6.81965509E+00
  33   33   33     O    8   --   1.13316953E+02  8.76148142E+00 -1.74888135E+00  6.82620153E+00
  34   34   34     O    8   --   1.18765619E+02  8.73274185E+00  1.18282010E+00  6.76712167E+00
  35   35   35     O    8   --   1.15493704E+02  8.89478428E+00 -6.29771126E-01  6.91054225E+00
  36   36   36     O    8   --   1.02250290E+02  8.96873111E+00  3.73346956E-01  7.00472131E+00
  37   37   37     Cr   24  --   5.14774845E+01  2.17621562E+01  1.93859049E+00  1.18537585E+01
  38   38   38     Cr   24  --   5.12646475E+01  2.28496639E+01  6.13149888E-01  1.18464100E+01
  39   39   39     Cr   24  --   5.24917921E+01  2.48110803E+01 -1.03617375E+01  1.18487233E+01
  40   40   40     Cr   24  --   5.07367444E+01  2.05633006E+01 -2.32714799E-01  1.18581555E+01
  41   41   41     Cr   24  --   5.14395423E+01  2.06546166E+01  8.41672394E-01  1.18864949E+01
  42   42   42     Cr   24  --   5.04289722E+01  2.71446461E+01 -7.49549545E-01  1.18435060E+01
  43   43   43     Cr   24  --   4.97554265E+01  2.11901301E+01 -2.34738221E-02  1.18982673E+01
  44   44   44     Cr   24  --   5.19595936E+01  2.06612464E+01 -3.04604298E-01  1.18535615E+01
  45   45   45     Cr   24  --   5.22625496E+01  2.07113331E+01 -9.20924338E-01  1.18479560E+01
  46   46   46     Cr   24  --   5.07425281E+01  2.11791026E+01 -1.67649402E-02  1.18856982E+01
  47   47   47     La   57  --   1.18216954E+02  5.51899195E+01 -1.92811252E+00  8.68239269E+00
  48   48   48     La   57  --   1.19488964E+02  5.03657502E+01  3.36546506E+00  8.67751952E+00
  49   49   49     La   57  --   1.25272575E+02  5.32476549E+01  6.27991443E+00  8.68786826E+00
  50   50   50     La   57  --   1.22869522E+02  5.39742865E+01 -1.04096525E+00  8.66154886E+00
  51    --   --    ??   --  --   7.01581792E-02  7.37716108E-05  4.64830388E-02  7.36838835E-05
  52    --   --    ??   --  --   4.31616753E-01  2.91395005E-04  1.03897599E-01  2.91454045E-04
  53    --   --    ??   --  --   3.78779199E-01  1.26041768E-04  1.87289869E-01  1.27028831E-04
  54    --   --    ??   --  --   1.75228549E-01  6.67313886E-05 -4.85940946E-02  6.74070509E-05
  55    --   --    ??   --  --   2.90997160E-01  9.85776909E-05 -4.33405944E-02  9.90769460E-05
  56    --   --    ??   --  --   8.42585171E-01  1.73995905E-04  2.43038512E-02  1.76510466E-04
  57    --   --    ??   --  --   2.25138703E-01  3.23901685E-05 -8.88595797E-03  3.30944118E-05
------------------------------------------------------------------------------------------------
  Sum                            5.14140143E+03  7.53000822E+02  7.25249721E-13  4.00000006E+02
```

critic2 took 7.4 s, reading the grids included, with 16 threads (Intel(R) Xeon(R) Processor @ 2.80GHz).

Then they were found with those settings in the hybrid HSE06.

```
       N       E                     dE             d eps       ncg     rms          rms(c)
DAV:   1    -0.511202346726E+03   -0.51120E+03   -0.54578E+00  5424   0.369E+01    0.612E+00
DAV:   2    -0.510859996280E+03    0.34235E+00   -0.44182E+00  7496   0.227E+01    0.228E+00
DAV:   3    -0.511113193711E+03   -0.25320E+00   -0.97345E-01  7912   0.957E+00    0.294E+00
DAV:   4    -0.511048676326E+03    0.64517E-01   -0.12937E-01  6560   0.643E+00    0.211E+00
DAV:   5    -0.511069144208E+03   -0.20468E-01   -0.16694E-01  7752   0.254E+00    0.180E+00
DAV:   6    -0.511063571801E+03    0.55724E-02   -0.37490E-02  6208   0.299E+00    0.133E+00
DAV:   7    -0.511065195374E+03   -0.16236E-02   -0.24409E-02  6312   0.131E+00    0.110E+00
DAV:   8    -0.511064206840E+03    0.98853E-03   -0.30910E-03  3680   0.124E+00    0.837E-01
DAV:   9    -0.511063898289E+03    0.30855E-03   -0.27904E-03  3440   0.711E-01    0.625E-01
DAV:  10    -0.511063734266E+03    0.16402E-03   -0.20391E-03  3208   0.736E-01    0.448E-01
DAV:  11    -0.511063701352E+03    0.32914E-04   -0.16239E-03  3168   0.578E-01    0.330E-01
DAV:  12    -0.511063690738E+03    0.10614E-04   -0.98299E-04  3056   0.621E-01    0.252E-01
DAV:  13    -0.511063723225E+03   -0.32487E-04   -0.96736E-04  2984   0.548E-01    0.193E-01
DAV:  14    -0.511063782637E+03   -0.59412E-04   -0.93102E-04  2832   0.588E-01
   1 F= -.51106378E+03 E0= -.51106378E+03  d E =-.643568E-16
```

```
* Integrated atomic properties
# Integrable properties 1 to 4
# Id   cp   ncp   Name  Z   mult     Volume            Pop             Lap          electrons
  1    1    1      O    8   --   1.12899315E+02  8.75860632E+00  9.77363388E-01  6.82004815E+00
  2    2    2      O    8   --   1.10863429E+02  8.82148825E+00 -6.44644961E-01  6.82874658E+00
  3    3    3      O    8   --   1.10525143E+02  8.97216113E+00 -6.61468695E+00  7.02343853E+00
  4    4    4      O    8   --   1.15899422E+02  9.07228107E+00  3.58205604E-01  6.95289983E+00
  5    5    5      O    8   --   1.35192148E+02  8.87343901E+00 -3.67640665E+00  6.85185916E+00
  6    6    6      O    8   --   1.20558795E+02  8.81314136E+00  5.06884509E-01  6.84607325E+00
  7    7    7      O    8   --   1.24297198E+02  8.87012934E+00 -2.12283976E-01  6.82754797E+00
  8    8    8      O    8   --   1.21735570E+02  8.84781518E+00  5.14993755E-01  6.92999720E+00
  9    9    9      O    8   --   1.22965091E+02  8.76424648E+00  1.29574120E+01  6.82780638E+00
  10   10   10     O    8   --   1.01268853E+02  8.85413492E+00  1.15905367E+00  6.80465401E+00
  11   11   11     O    8   --   1.07458053E+02  8.82461601E+00 -1.03760267E+00  6.83319386E+00
  12   12   12     O    8   --   1.10175307E+02  8.80809296E+00  2.67578107E-01  6.84053382E+00
  13   13   13     O    8   --   1.06051123E+02  9.02257242E+00 -2.33115948E+00  7.03878212E+00
  14   14   14     O    8   --   1.20972967E+02  8.81711952E+00 -3.84049639E+00  6.87869930E+00
  15   15   15     O    8   --   1.06645746E+02  8.86063694E+00 -1.82475129E-01  6.80765619E+00
  16   16   16     O    8   --   1.06673692E+02  8.85599158E+00 -1.05768106E-01  6.83849689E+00
  17   17   17     O    8   --   1.18270664E+02  9.21409232E+00 -5.45997129E-01  6.95783969E+00
  18   18   18     O    8   --   1.24746977E+02  8.96169733E+00 -8.84762936E-01  6.92991144E+00
  19   19   19     O    8   --   1.16773689E+02  8.77489159E+00 -1.69035240E-01  6.84397940E+00
  20   20   20     O    8   --   1.08797291E+02  8.81268141E+00 -4.37338872E-01  6.85830477E+00
  21   21   21     O    8   --   1.11510375E+02  8.85598886E+00 -2.63846618E+00  6.69441902E+00
  22   22   22     O    8   --   1.15663611E+02  8.87824044E+00 -2.63133897E-01  6.93829145E+00
  23   23   23     O    8   --   1.05689407E+02  8.84067144E+00  2.88409774E+00  6.83982093E+00
  24   24   24     O    8   --   1.07306126E+02  8.78577938E+00 -4.64907426E-01  6.83104218E+00
  25   25   25     O    8   --   1.30377112E+02  8.81910628E+00  4.09166172E+00  6.84215185E+00
  26   26   26     O    8   --   1.15041072E+02  8.65794384E+00 -1.06489384E+00  6.70027211E+00
  27   27   27     O    8   --   1.17382319E+02  8.84499169E+00  3.25010952E+00  6.83207564E+00
  28   28   28     O    8   --   1.20515669E+02  8.89517380E+00  3.04316520E+00  6.84394028E+00
  29   29   29     O    8   --   1.15712277E+02  8.85077703E+00  3.42147661E-01  6.85866963E+00
  30   30   30     O    8   --   1.06564142E+02  8.81229500E+00  1.21848740E+00  6.85590917E+00
  31   31   31     O    8   --   1.15701431E+02  9.19880090E+00 -6.80684118E-01  7.05061173E+00
  32   32   32     O    8   --   1.30211474E+02  8.81153342E+00 -1.40957509E+00  6.83334676E+00
  33   33   33     O    8   --   1.13412921E+02  8.77549034E+00 -1.74357295E+00  6.83980760E+00
  34   34   34     O    8   --   1.18908423E+02  8.74605423E+00  1.23677694E+00  6.78031288E+00
  35   35   35     O    8   --   1.15757281E+02  8.92037016E+00 -5.32962303E-01  6.93552055E+00
  36   36   36     O    8   --   1.02507512E+02  8.99436370E+00  2.75774626E-01  7.02981349E+00
  37   37   37     Cr   24  --   5.14117663E+01  2.17186426E+01  1.83240405E+00  1.18104631E+01
  38   38   38     Cr   24  --   5.12070192E+01  2.28048660E+01  7.97434679E-01  1.18020778E+01
  39   39   39     Cr   24  --   5.24263204E+01  2.47673652E+01 -1.04915597E+01  1.18049111E+01
  40   40   40     Cr   24  --   5.06973073E+01  2.05194723E+01 -2.50913011E-01  1.18143194E+01
  41   41   41     Cr   24  --   5.13901181E+01  2.06108843E+01  7.50498318E-01  1.18442048E+01
  42   42   42     Cr   24  --   5.03590146E+01  2.71001230E+01 -7.69423633E-01  1.17987460E+01
  43   43   43     Cr   24  --   4.97113115E+01  2.11492214E+01 -5.06537966E-02  1.18571289E+01
  44   44   44     Cr   24  --   5.19076643E+01  2.06170951E+01 -3.03503784E-01  1.18097728E+01
  45   45   45     Cr   24  --   5.21789006E+01  2.06670169E+01 -9.20051009E-01  1.18040218E+01
  46   46   46     Cr   24  --   5.06832364E+01  2.11352509E+01 -7.68539818E-02  1.18431432E+01
  47   47   47     La   57  --   1.17329766E+02  5.51512601E+01 -1.79065274E+00  8.64605964E+00
  48   48   48     La   57  --   1.18566987E+02  5.03277684E+01  3.51006527E+00  8.64175530E+00
  49   49   49     La   57  --   1.24097568E+02  5.32089837E+01  5.53315860E+00  8.65124391E+00
  50   50   50     La   57  --   1.21874904E+02  5.39353633E+01 -1.52194876E+00  8.62492912E+00
  51    --   --    ??   --  --   7.74146341E-02  7.50285218E-05  3.66168796E-02  7.53314789E-05
  52    --   --    ??   --  --   2.38124391E-01  1.45823743E-04  1.56362556E-01  1.45193103E-04
  53    --   --    ??   --  --   6.38870659E-01  1.83277507E-04  5.17750620E-02  1.83358203E-04
  54    --   --    ??   --  --   1.88017498E-01  6.43711751E-05 -6.42057007E-02  6.51017516E-05
  55    --   --    ??   --  --   2.97428715E-01  9.02378270E-05 -4.16859072E-02  9.05820123E-05
  56    --   --    ??   --  --   8.60580266E-01  1.65438328E-04  1.98947135E-02  1.65437559E-04
  57    --   --    ??   --  --   2.27489184E-01  2.98541004E-05 -9.61563334E-03  2.98721367E-05
------------------------------------------------------------------------------------------------
  Sum                            5.14140143E+03  7.53001483E+02 -1.24171680E-12  4.00000006E+02
```

The error bar is the root of the sum of the squares of the two changes in each element's mean. It covers the settings and the choice between these two functionals, and not the choice of how to divide space. The runs have the same k-points, so it doesn't cover those either.

| Element | First run (e) | Lighter settings (e) | HSE06 (e) | ± |
| --- | --- | --- | --- | --- |
| La | +2.324 | +2.323 | +2.359 | 0.036 |
| Cr | +2.160 | +2.138 | +2.181 | 0.049 |
| O | -0.858 | -0.852 | -0.868 | 0.017 |

Hirshfeld's rule divides space otherwise. It shares the density at each point among the atoms in proportion to their free, neutral densities, and usually gives smaller charges. Here it was applied to the smooth valence density of the first run.

```
* Integrated atomic properties
# Integrable properties 1 to 4
# Id   cp   ncp   Name  Z   mult     Volume            Pop             Lap          electrons
  1    1    1      O    8   --   7.21217237E+01  8.21994537E+00 -1.50981804E+00  6.25771336E+00
  2    2    2      O    8   --   7.15579201E+01  8.25896878E+00 -1.52682573E+00  6.26403225E+00
  3    3    3      O    8   --   6.56802644E+01  8.37732791E+00 -1.94804069E+00  6.31148573E+00
  4    4    4      O    8   --   7.18896519E+01  8.32013608E+00 -1.56104227E+00  6.30798320E+00
  5    5    5      O    8   --   7.91724923E+01  8.31883267E+00 -1.51906464E+00  6.27703168E+00
  6    6    6      O    8   --   7.46640999E+01  8.24412094E+00 -1.54686798E+00  6.26860959E+00
  7    7    7      O    8   --   7.61295059E+01  8.25372251E+00 -1.48840157E+00  6.26351324E+00
  8    8    8      O    8   --   7.31343180E+01  8.26622733E+00 -1.66714437E+00  6.30321916E+00
  9    9    9      O    8   --   7.51101567E+01  8.38097595E+00 -1.52272672E+00  6.26103967E+00
  10   10   10     O    8   --   6.97618345E+01  8.20682901E+00 -1.46937466E+00  6.24468118E+00
  11   11   11     O    8   --   6.92274614E+01  8.21999208E+00 -1.55549624E+00  6.25693100E+00
  12   12   12     O    8   --   7.00438085E+01  8.27412625E+00 -1.54862511E+00  6.26723926E+00
  13   13   13     O    8   --   6.44844810E+01  8.28198375E+00 -1.96235057E+00  6.31771801E+00
  14   14   14     O    8   --   7.28817256E+01  8.26336651E+00 -1.61823036E+00  6.27962944E+00
  15   15   15     O    8   --   7.06261850E+01  8.26041908E+00 -1.48242941E+00  6.25542440E+00
  16   16   16     O    8   --   6.85456918E+01  8.24105355E+00 -1.55329567E+00  6.26309674E+00
  17   17   17     O    8   --   7.23580714E+01  8.32456901E+00 -1.56829142E+00  6.31196051E+00
  18   18   18     O    8   --   7.39003752E+01  8.29044828E+00 -1.67292045E+00  6.30206123E+00
  19   19   19     O    8   --   7.19296767E+01  8.22100246E+00 -1.57821390E+00  6.26311198E+00
  20   20   20     O    8   --   6.88890556E+01  8.25341346E+00 -1.61170703E+00  6.26871421E+00
  21   21   21     O    8   --   7.87117951E+01  8.22863873E+00 -1.12875487E+00  6.24245606E+00
  22   22   22     O    8   --   7.30372533E+01  8.28868946E+00 -1.53367491E+00  6.30305112E+00
  23   23   23     O    8   --   6.92139836E+01  8.24508935E+00 -1.54650727E+00  6.26502262E+00
  24   24   24     O    8   --   7.00489597E+01  8.24733638E+00 -1.53825856E+00  6.26266884E+00
  25   25   25     O    8   --   7.77479074E+01  8.32916310E+00 -1.52387069E+00  6.27178197E+00
  26   26   26     O    8   --   7.99916959E+01  8.19695963E+00 -1.14956104E+00  6.24057915E+00
  27   27   27     O    8   --   7.27821656E+01  8.22282765E+00 -1.53479020E+00  6.26028141E+00
  28   28   28     O    8   --   7.39333111E+01  8.28418981E+00 -1.54360624E+00  6.27002022E+00
  29   29   29     O    8   --   7.17850883E+01  8.24985466E+00 -1.57778985E+00  6.27373770E+00
  30   30   30     O    8   --   6.86117114E+01  8.22920506E+00 -1.59417174E+00  6.26704657E+00
  31   31   31     O    8   --   6.48032183E+01  8.29752907E+00 -2.00482215E+00  6.31996514E+00
  32   32   32     O    8   --   7.83571649E+01  8.26932871E+00 -1.51377166E+00  6.26711690E+00
  33   33   33     O    8   --   6.91128828E+01  8.22707913E+00 -1.55659861E+00  6.26409089E+00
  34   34   34     O    8   --   7.88110705E+01  8.21322639E+00 -1.37628324E+00  6.24733193E+00
  35   35   35     O    8   --   7.46692966E+01  8.27099211E+00 -1.52598460E+00  6.29947178E+00
  36   36   36     O    8   --   6.30982638E+01  8.33175606E+00 -1.95743625E+00  6.31612011E+00
  37   37   37     Cr   24  --   1.50297518E+02  2.36630110E+01  3.08906483E+00  1.32260035E+01
  38   38   38     Cr   24  --   1.48972348E+02  2.24238268E+01  3.12412971E+00  1.32203526E+01
  39   39   39     Cr   24  --   1.55410351E+02  2.31967502E+01  3.07610328E+00  1.32168764E+01
  40   40   40     Cr   24  --   1.45883787E+02  2.44287698E+01  3.06613374E+00  1.32297236E+01
  41   41   41     Cr   24  --   1.38306296E+02  2.25772907E+01  2.89978807E+00  1.32513028E+01
  42   42   42     Cr   24  --   1.44876449E+02  2.30194500E+01  3.13326690E+00  1.32246092E+01
  43   43   43     Cr   24  --   1.33797492E+02  2.24675520E+01  3.03812972E+00  1.32654204E+01
  44   44   44     Cr   24  --   1.56646028E+02  2.22418896E+01  3.07462289E+00  1.32182146E+01
  45   45   45     Cr   24  --   1.55315356E+02  2.22458874E+01  3.13332147E+00  1.32220446E+01
  46   46   46     Cr   24  --   1.33061176E+02  2.29013285E+01  2.94360230E+00  1.32578142E+01
  47   47   47     La   57  --   2.58446334E+02  6.98262169E+01  6.63739269E+00  1.04742963E+01
  48   48   48     La   57  --   2.59532632E+02  5.51303732E+01  6.50149313E+00  1.04466656E+01
  49   49   49     La   57  --   2.86591379E+02  5.44781403E+01  6.29872656E+00  1.04078459E+01
  50   50   50     La   57  --   2.77440017E+02  5.52159695E+01  6.50097342E+00  1.04228906E+01
------------------------------------------------------------------------------------------------
  Sum                            5.14140143E+03  7.61425782E+02 -2.36049402E-10  3.99999999E+02
```

critic2 took 18.6 s, reading the grids included, with 16 threads (AMD EPYC).

| Element | Valence | Mean N | Hirshfeld charge (e) | Bader charge (e) |
| --- | --- | --- | --- | --- |
| La | 11 | 10.438 | +0.562 | +2.324 |
| Cr | 14 | 13.233 | +0.767 | +2.160 |
| O | 6 | 6.275 | -0.275 | -0.858 |

The nominal charges are oxidation states that were assumed with the composition, and not calculated, so they need not be this structure's. Against them the mean Bader charges are La +2.32 for +3 (77%), Cr +2.16 for +6 (36%) and O -0.86 for -2 (43%).

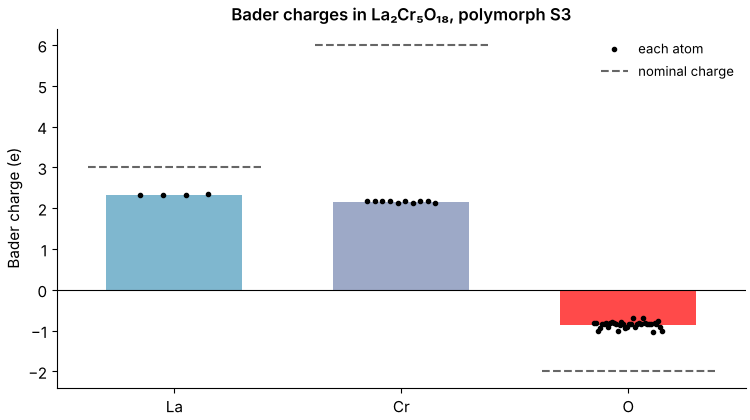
The Bader charge of each atom (dots) and each element's mean (bars), with the assumed nominal charges (dashed).

Neighbours are pairs with no third atom in the sphere that they span, and within 1.2 times either atom's nearest distance, with each distance scaled by the two covalent radii. A contact with under a fifth of the density of the densest one between the same elements is left out, as is one whose line dips twice. Along each pair's straight line the density of all electrons was interpolated, and its least value found. That lies close to the bond critical point of an unbent bond. It is low where closed shells touch, and higher where electrons are shared. Its place divides the distance into two radii.

| Pair | Distance (Å) | In the cell | Least density (e/Å³) | First radius (Å) | Second radius (Å) |
| --- | --- | --- | --- | --- | --- |
| Cr5–O26 | 1.577 | 1 | 1.950 | 0.82 | 0.76 |
| Cr10–O21 | 1.577 | 1 | 1.951 | 0.82 | 0.76 |
| Cr8–O27 | 1.604 | 1 | 1.785 | 0.83 | 0.77 |
| Cr1–O15 | 1.605 | 1 | 1.788 | 0.83 | 0.77 |
| Cr1–O11 | 1.605 | 1 | 1.776 | 0.83 | 0.77 |
| Cr2–O16 | 1.605 | 1 | 1.777 | 0.83 | 0.77 |
| Cr3–O1 | 1.605 | 1 | 1.780 | 0.83 | 0.77 |
| Cr6–O33 | 1.605 | 1 | 1.774 | 0.83 | 0.77 |
| Cr4–O7 | 1.606 | 1 | 1.788 | 0.84 | 0.77 |
| Cr3–O9 | 1.607 | 1 | 1.779 | 0.84 | 0.77 |
| Cr7–O34 | 1.607 | 1 | 1.798 | 0.84 | 0.77 |
| Cr4–O30 | 1.608 | 1 | 1.761 | 0.84 | 0.77 |
| Cr7–O10 | 1.608 | 1 | 1.790 | 0.84 | 0.77 |
| Cr9–O2 | 1.608 | 1 | 1.764 | 0.84 | 0.77 |
| Cr6–O23 | 1.609 | 1 | 1.764 | 0.84 | 0.77 |
| Cr8–O32 | 1.609 | 1 | 1.769 | 0.84 | 0.77 |
| Cr2–O24 | 1.610 | 1 | 1.759 | 0.84 | 0.77 |
| Cr9–O12 | 1.610 | 1 | 1.758 | 0.84 | 0.77 |
| Cr2–O28 | 1.611 | 1 | 1.756 | 0.84 | 0.77 |
| Cr4–O20 | 1.612 | 1 | 1.739 | 0.84 | 0.77 |
| Cr8–O19 | 1.612 | 1 | 1.746 | 0.84 | 0.77 |
| Cr6–O29 | 1.614 | 1 | 1.735 | 0.84 | 0.77 |
| Cr9–O25 | 1.615 | 1 | 1.741 | 0.84 | 0.78 |
| Cr1–O5 | 1.617 | 1 | 1.732 | 0.84 | 0.78 |
| Cr7–O6 | 1.618 | 1 | 1.727 | 0.84 | 0.78 |
| Cr3–O14 | 1.621 | 1 | 1.703 | 0.83 | 0.79 |
| Cr5–O18 | 1.636 | 1 | 1.634 | 0.83 | 0.80 |
| Cr10–O8 | 1.636 | 1 | 1.635 | 0.83 | 0.80 |
| Cr10–O36 | 1.680 | 1 | 1.446 | 0.86 | 0.82 |
| Cr5–O3 | 1.681 | 1 | 1.453 | 0.86 | 0.82 |
| Cr5–O31 | 1.685 | 1 | 1.427 | 0.86 | 0.83 |
| Cr10–O13 | 1.685 | 1 | 1.437 | 0.86 | 0.83 |
| Cr3–O4 | 1.735 | 1 | 1.211 | 0.88 | 0.85 |
| Cr6–O22 | 1.739 | 1 | 1.209 | 0.89 | 0.85 |
| Cr2–O17 | 1.746 | 1 | 1.166 | 0.89 | 0.86 |
| Cr9–O17 | 1.746 | 1 | 1.169 | 0.89 | 0.86 |
| Cr1–O4 | 1.751 | 1 | 1.152 | 0.89 | 0.86 |
| Cr4–O35 | 1.751 | 1 | 1.188 | 0.89 | 0.86 |
| Cr8–O22 | 1.758 | 1 | 1.141 | 0.90 | 0.86 |
| Cr7–O35 | 1.771 | 1 | 1.119 | 0.90 | 0.87 |
| La4–O18 | 2.411 | 1 | 0.396 | 1.30 | 1.11 |
| La1–O8 | 2.419 | 1 | 0.390 | 1.31 | 1.11 |
| La3–O33 | 2.421 | 1 | 0.371 | 1.33 | 1.09 |
| La3–O14 | 2.433 | 1 | 0.365 | 1.34 | 1.09 |
| La4–O30 | 2.437 | 1 | 0.360 | 1.34 | 1.10 |
| La3–O20 | 2.454 | 1 | 0.344 | 1.35 | 1.10 |
| La1–O16 | 2.483 | 1 | 0.323 | 1.37 | 1.12 |
| La4–O29 | 2.490 | 1 | 0.317 | 1.37 | 1.12 |
| La4–O24 | 2.491 | 1 | 0.319 | 1.37 | 1.12 |
| La3–O27 | 2.495 | 1 | 0.314 | 1.37 | 1.12 |
| La2–O31 | 2.496 | 1 | 0.322 | 1.35 | 1.15 |
| La3–O36 | 2.496 | 1 | 0.322 | 1.35 | 1.15 |
| La1–O2 | 2.497 | 1 | 0.314 | 1.35 | 1.15 |
| La2–O11 | 2.498 | 1 | 0.309 | 1.37 | 1.12 |
| La3–O28 | 2.506 | 1 | 0.309 | 1.35 | 1.15 |
| La2–O23 | 2.507 | 1 | 0.306 | 1.35 | 1.15 |
| La3–O31 | 2.512 | 1 | 0.326 | 1.36 | 1.16 |
| La1–O32 | 2.514 | 1 | 0.303 | 1.38 | 1.13 |
| La4–O1 | 2.526 | 1 | 0.294 | 1.36 | 1.16 |
| La4–O5 | 2.528 | 1 | 0.297 | 1.37 | 1.16 |
| La4–O13 | 2.537 | 1 | 0.295 | 1.37 | 1.17 |
| La1–O9 | 2.543 | 1 | 0.282 | 1.37 | 1.17 |
| La2–O6 | 2.546 | 1 | 0.284 | 1.37 | 1.17 |
| La2–O19 | 2.547 | 1 | 0.277 | 1.38 | 1.17 |
| La2–O36 | 2.548 | 1 | 0.300 | 1.38 | 1.17 |
| La4–O25 | 2.555 | 1 | 0.277 | 1.38 | 1.18 |
| La1–O15 | 2.567 | 1 | 0.265 | 1.39 | 1.18 |
| La2–O12 | 2.577 | 1 | 0.257 | 1.39 | 1.19 |
| La2–O7 | 2.585 | 1 | 0.256 | 1.40 | 1.19 |
| La1–O10 | 2.587 | 1 | 0.270 | 1.40 | 1.19 |
| La1–O3 | 2.590 | 1 | 0.259 | 1.40 | 1.19 |
| La2–O13 | 2.598 | 1 | 0.267 | 1.40 | 1.20 |
| La3–O3 | 2.605 | 1 | 0.263 | 1.41 | 1.20 |
| La1–O34 | 2.659 | 1 | 0.229 | 1.44 | 1.22 |

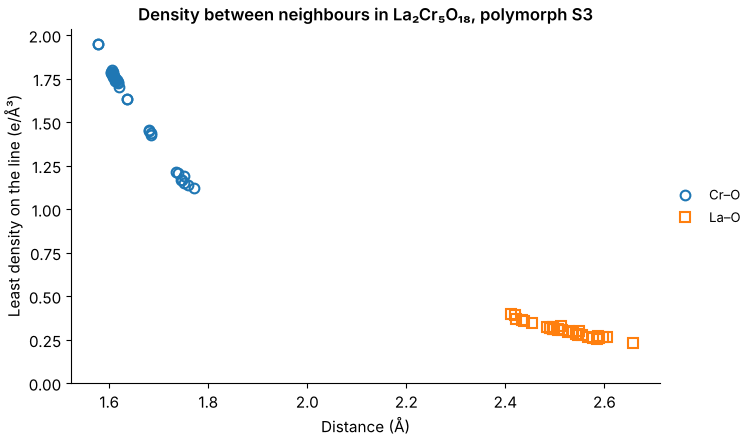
The least electron density on the straight line between each pair of neighbours, against their distance.

This is the density in e/Å³ along the densest contact of each pair of elements, against the share of the way from the first atom to the second.

| Share | Cr–O, 1.58 Å | La–O, 2.41 Å |
| --- | --- | --- |
| 0.15 | 28.2 | 37.8 |
| 0.20 | 16.3 | 11.8 |
| 0.25 | 12.1 | 4.3 |
| 0.30 | 8.05 | 2.39 |
| 0.35 | 5.03 | 1.53 |
| 0.40 | 3.23 | 0.975 |
| 0.45 | 2.32 | 0.627 |
| 0.50 | 1.98 | 0.444 |
| 0.55 | 2.01 | 0.396 |
| 0.60 | 2.32 | 0.468 |
| 0.65 | 2.89 | 0.683 |
| 0.70 | 3.74 | 1.13 |
| 0.75 | 4.86 | 1.93 |
| 0.80 | 6.18 | 3.31 |
| 0.85 | 8.61 | 5.37 |

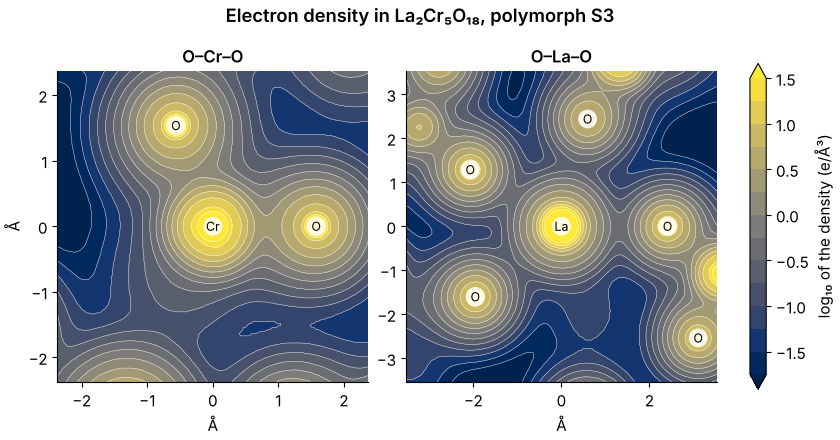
The density of all electrons in planes through O–Cr–O and O–La–O, with contours a quarter of a decade apart. Atoms within 0.35 Å of a plane are labelled.

The electron localisation function, ELF, is near 1 where electrons pair, 0.5 in a uniform gas, and near 0 between closed shells. It was found from the smooth valence orbitals on a grid of 54×54×64 points, so it is only qualitative near a nucleus, and means nothing inside the cores. These are its values along the same lines.

| Share | Cr–O | La–O |
| --- | --- | --- |
| 0.25 | 0.67 | 0.86 |
| 0.30 | 0.65 | 0.88 |
| 0.35 | 0.55 | 0.87 |
| 0.40 | 0.43 | 0.77 |
| 0.45 | 0.34 | 0.50 |
| 0.50 | 0.35 | 0.23 |
| 0.55 | 0.47 | 0.17 |
| 0.60 | 0.64 | 0.33 |
| 0.65 | 0.74 | 0.62 |
| 0.70 | 0.76 | 0.81 |
| 0.75 | 0.71 | 0.86 |

| Pair | Mean ELF where the density is least |
| --- | --- |
| Cr–O | 0.35 |
| La–O | 0.12 |

Its maxima above 0.6 that lie over 0.45 Å from every nucleus mark bonding pairs, lone pairs, or the closed outer shell of an anion or a cation. One this close to a heavy atom can lie inside its core. In a void with almost no density the function is unreliable. Those over 0.5 Å beyond the nearest atom's covalent radius aren't listed. This is the highest beside each site.

| Nearest site | ELF | Fractional position | Distance (Å) | Next nearest | Its distance (Å) |
| --- | --- | --- | --- | --- | --- |
| La3 | 0.91 | 0.759 0.037 0.750 | 0.77 | O33 | 2.14 |
| La4 | 0.91 | 0.222 0.630 0.156 | 0.83 | O30 | 2.08 |
| La2 | 0.90 | 0.204 0.741 0.594 | 0.81 | O11 | 2.05 |
| La1 | 0.90 | 0.778 0.130 0.094 | 0.79 | O3 | 1.99 |
| O34 | 0.88 | 0.426 0.352 0.188 | 0.61 | Cr7 | 2.15 |
| O21 | 0.87 | 0.685 0.759 0.469 | 0.58 | Cr10 | 2.15 |
| O10 | 0.87 | 0.556 0.000 0.422 | 0.61 | Cr7 | 2.01 |
| O26 | 0.87 | 0.204 0.130 0.828 | 0.57 | Cr5 | 2.13 |
| O35 | 0.87 | 0.407 0.296 0.531 | 0.61 | Cr4 | 2.07 |
| O22 | 0.87 | 0.500 0.574 0.719 | 0.60 | Cr8 | 2.07 |
| O6 | 0.87 | 0.204 0.093 0.391 | 0.59 | Cr7 | 1.98 |
| O9 | 0.87 | 0.815 0.444 0.141 | 0.59 | Cr3 | 2.02 |
| O25 | 0.87 | 0.093 0.426 0.156 | 0.62 | Cr9 | 2.02 |
| O5 | 0.87 | 0.500 0.759 0.109 | 0.61 | Cr1 | 1.85 |
| O15 | 0.87 | 0.685 0.944 0.203 | 0.60 | La1 | 2.04 |
| O16 | 0.87 | 0.463 0.093 0.141 | 0.63 | Cr2 | 2.04 |
| O7 | 0.87 | 0.148 0.481 0.672 | 0.59 | Cr4 | 2.01 |
| O1 | 0.87 | 0.963 0.593 0.266 | 0.61 | La4 | 1.93 |
| O27 | 0.87 | 0.778 0.389 0.641 | 0.58 | Cr8 | 2.03 |
| O19 | 0.87 | 0.889 0.667 0.734 | 0.61 | Cr8 | 2.05 |
| O4 | 0.87 | 0.537 0.519 0.406 | 0.57 | Cr3 | 1.95 |
| O2 | 0.86 | 0.944 0.315 0.953 | 0.60 | Cr9 | 2.11 |
| O33 | 0.86 | 0.630 0.963 0.656 | 0.61 | Cr6 | 2.04 |
| O12 | 0.86 | 0.130 0.648 0.781 | 0.60 | La2 | 2.00 |
| O32 | 0.86 | 0.685 0.444 0.984 | 0.60 | Cr8 | 2.11 |
| O17 | 0.86 | 0.352 0.370 0.875 | 0.57 | Cr9 | 1.97 |
| O8 | 0.86 | 0.963 0.093 0.219 | 0.60 | Cr10 | 1.97 |
| O30 | 0.86 | 0.185 0.463 0.328 | 0.59 | Cr4 | 1.97 |
| O24 | 0.86 | 0.204 0.963 0.047 | 0.60 | Cr2 | 2.05 |
| O3 | 0.86 | 0.833 0.167 0.906 | 0.61 | Cr5 | 2.11 |
| O20 | 0.86 | 0.981 0.241 0.641 | 0.57 | La3 | 2.04 |
| O11 | 0.86 | 0.333 0.815 0.438 | 0.57 | La2 | 2.00 |
| O28 | 0.86 | 0.481 0.093 0.797 | 0.58 | Cr2 | 2.01 |
| O13 | 0.86 | 0.056 0.722 0.391 | 0.61 | Cr10 | 2.09 |
| O14 | 0.86 | 0.704 0.222 0.484 | 0.61 | Cr3 | 2.08 |
| O23 | 0.86 | 0.278 0.852 0.672 | 0.60 | Cr6 | 2.03 |
| O18 | 0.86 | 0.926 0.796 0.062 | 0.63 | Cr5 | 1.99 |
| O36 | 0.86 | 0.870 0.963 0.578 | 0.61 | La3 | 2.04 |
| O29 | 0.86 | 0.370 0.759 0.969 | 0.61 | Cr6 | 2.08 |
| O31 | 0.86 | 0.037 0.944 0.703 | 0.61 | Cr5 | 2.05 |
| Cr3 | 0.78 | 0.704 0.426 0.344 | 0.48 | O9 | 1.53 |
| Cr5 | 0.78 | 0.000 0.000 0.922 | 0.46 | O18 | 1.49 |
| Cr7 | 0.78 | 0.444 0.204 0.391 | 0.47 | O10 | 1.50 |
| Cr2 | 0.78 | 0.352 0.148 0.016 | 0.46 | O16 | 1.47 |
| Cr10 | 0.78 | 0.944 0.944 0.375 | 0.50 | O8 | 1.50 |
| Cr4 | 0.78 | 0.185 0.352 0.500 | 0.46 | O20 | 1.46 |
| Cr1 | 0.78 | 0.481 0.704 0.297 | 0.48 | O5 | 1.50 |
| Cr9 | 0.78 | 0.130 0.389 0.000 | 0.47 | O25 | 1.47 |
| Cr8 | 0.78 | 0.667 0.481 0.781 | 0.45 | O27 | 1.45 |
| Cr6 | 0.78 | 0.426 0.741 0.766 | 0.46 | O22 | 1.52 |

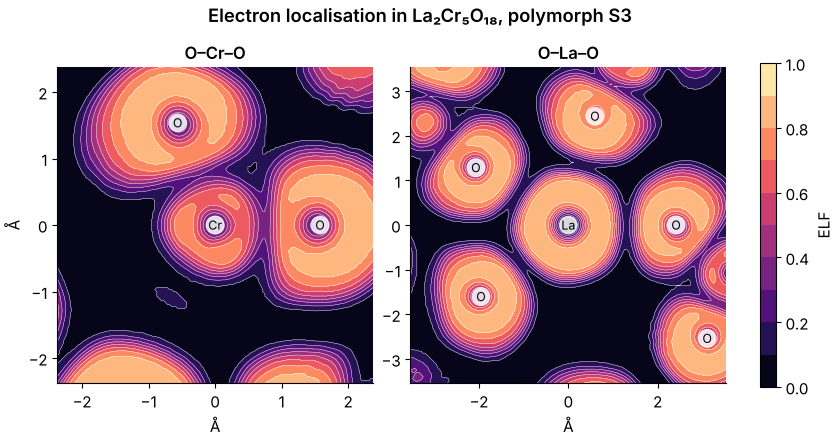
The electron localisation function of the valence electrons in planes through O–Cr–O and O–La–O. Atoms within 0.35 Å of a plane are labelled, and values inside their cores mean nothing. Any specks or ragged edges where the density is low are numerical noise.

VASP averages an electron's electrostatic energy in the smooth density over a small sphere round each nucleus. Between atoms of one element, a lower energy tends to bind the core electrons more tightly. It isn't a core level, which also feels exchange and correlation, and the true shape of the atom's own shells inside its sphere. So calculated core levels can split by more or less. These are VASP's values in eV, with the atoms in order of atomic number.

```
 average (electrostatic) potential at core
       1-122.0204       2-121.9378       3-121.5189       4-122.3244       5-121.8772
       6-121.7168       7-121.9948       8-121.3712       9-122.0300      10-121.9468
      11-121.9994      12-121.9135      13-121.3837      14-121.9605      15-121.9309
      16-122.0204      17-122.2553      18-121.5209      19-121.9851      20-121.9463
      21-121.5101      22-122.3387      23-121.9722      24-121.9433      25-121.8727
      26-121.6724      27-122.0899      28-121.9468      29-121.9603      30-122.0984
      31-121.5732      32-122.0290      33-122.1084      34-121.9248      35-122.2292
      36-121.4001      37-103.6455      38-103.6908      39-103.7269      40-103.6994
      41-103.2577      42-103.7428      43-103.4583      44-103.7337      45-103.6415
      46-103.1075      47-134.6032      48-134.7165      49-134.5937      50-134.6280
```

| Site | Energy at the core (eV) | Below the element's mean (eV) | Madelung potential of the Bader charges (V) | Of the nominal charges (V) |
| --- | --- | --- | --- | --- |
| La1 | -134.603 | -0.03 | -19.09 | -31.45 |
| La2 | -134.716 | +0.08 | -19.57 | -31.47 |
| La3 | -134.594 | -0.04 | -19.47 | -31.37 |
| La4 | -134.628 | -0.01 | -19.59 | -32.02 |
| Cr1 | -103.645 | +0.08 | -24.34 | -62.47 |
| Cr2 | -103.691 | +0.12 | -24.59 | -62.58 |
| Cr3 | -103.727 | +0.16 | -24.58 | -62.17 |
| Cr4 | -103.699 | +0.13 | -24.23 | -60.93 |
| Cr5 | -103.258 | -0.31 | -24.36 | -63.66 |
| Cr6 | -103.743 | +0.17 | -24.77 | -62.29 |
| Cr7 | -103.458 | -0.11 | -23.24 | -61.10 |
| Cr8 | -103.734 | +0.16 | -24.36 | -61.83 |
| Cr9 | -103.641 | +0.07 | -24.75 | -62.50 |
| Cr10 | -103.108 | -0.46 | -24.75 | -64.91 |
| O1 | -122.020 | +0.12 | +11.15 | +27.87 |
| O2 | -121.938 | +0.04 | +11.17 | +27.73 |
| O3 | -121.519 | -0.38 | +13.61 | +27.14 |
| O4 | -122.324 | +0.43 | +13.75 | +38.59 |
| O5 | -121.877 | -0.02 | +11.62 | +27.93 |
| O6 | -121.717 | -0.18 | +11.28 | +27.99 |
| O7 | -121.995 | +0.10 | +11.07 | +28.82 |
| O8 | -121.371 | -0.53 | +11.94 | +26.67 |
| O9 | -122.030 | +0.13 | +11.48 | +28.46 |
| O10 | -121.947 | +0.05 | +10.97 | +28.00 |
| O11 | -121.999 | +0.10 | +11.37 | +27.75 |
| O12 | -121.913 | +0.02 | +11.22 | +28.48 |
| O13 | -121.384 | -0.51 | +13.60 | +26.53 |
| O14 | -121.960 | +0.06 | +11.64 | +28.11 |
| O15 | -121.931 | +0.03 | +11.15 | +27.95 |
| O16 | -122.020 | +0.12 | +11.91 | +28.60 |
| O17 | -122.255 | +0.36 | +13.55 | +38.09 |
| O18 | -121.521 | -0.38 | +12.24 | +27.52 |
| O19 | -121.985 | +0.09 | +11.65 | +28.78 |
| O20 | -121.946 | +0.05 | +11.95 | +29.37 |
| O21 | -121.510 | -0.39 | +8.55 | +27.74 |
| O22 | -122.339 | +0.44 | +13.32 | +37.90 |
| O23 | -121.972 | +0.07 | +11.17 | +28.31 |
| O24 | -121.943 | +0.05 | +11.50 | +28.28 |
| O25 | -121.873 | -0.03 | +11.27 | +27.77 |
| O26 | -121.672 | -0.23 | +8.95 | +29.01 |
| O27 | -122.090 | +0.19 | +11.40 | +28.69 |
| O28 | -121.947 | +0.05 | +11.31 | +27.88 |
| O29 | -121.960 | +0.06 | +11.87 | +28.84 |
| O30 | -122.098 | +0.20 | +12.13 | +29.45 |
| O31 | -121.573 | -0.32 | +13.95 | +27.19 |
| O32 | -122.029 | +0.13 | +11.43 | +27.95 |
| O33 | -122.108 | +0.21 | +11.52 | +28.37 |
| O34 | -121.925 | +0.03 | +10.60 | +28.06 |
| O35 | -122.229 | +0.33 | +13.14 | +37.71 |
| O36 | -121.400 | -0.50 | +13.19 | +25.83 |

The Madelung potentials are Ewald sums over point charges at the other nuclei. A higher one binds electrons more tightly, but it leaves out the atom's own charge and the shapes of its neighbours, so it need not follow small shifts. Their energy, E = ½ Σ qV, is -10.74 eV per atom with the Bader charges and -62.24 with the nominal ones.

## Thermal expansion and heat capacity of polymorph S3

The phonons here are calculated in the learned interatomic potential that was used for the structure search.

A harmonic crystal doesn't expand. A real one does because its frequencies change with strain, so that straining it can lower the phonons' free energy at the cost of some elastic energy. Two routes are taken. The first expands to first order about the static structure, which gives every direction. The second finds the least of the free energy over several volumes, which also gives the bulk modulus against temperature, but it keeps the static shape of the cell at each volume. Neither includes the change of frequency that the phonons' own amplitudes bring.

### Polymorph S3

The structure (P1, 50 atoms) was taken from DFT and relaxed again in the learned potential, since phonons need a structure at rest in the forces that are used. Its volume went from 15.238 to 15.435 Å³ per atom, a change of 1.3%, and the furthest that an atom moved within the cell was 0.118 Å. The conventional cell is then a = 8.997, b = 9.036 and c = 10.781 Å, with α = 69.1°, β = 70.7° and γ = 85.5°.

The force constants come from moving each of the 50 atoms of the primitive cell by ±0.02 Å along three axes, in a supercell of 3000 atoms whose shortest repeat is 37.3 Å. On a mesh of 8×8×6 wave vectors, which avoids Γ, the frequencies reach 31.24 THz and average 11.97 THz. The lowest is 0.22 THz, so none is imaginary.

The mesh's modes are spread as follows, per atom of the crystal. Each mode is divided among the elements by their shares of its kinetic energy.

| Frequency (THz) | All | O | Cr | La |
| --- | --- | --- | --- | --- |
| 0.00 to 1.04 | 0.0298 | 0.0146 | 0.0084 | 0.0067 |
| 1.04 to 2.08 | 0.1936 | 0.1044 | 0.0512 | 0.0380 |
| 2.08 to 3.12 | 0.2588 | 0.1487 | 0.0604 | 0.0497 |
| 3.12 to 4.17 | 0.2819 | 0.1765 | 0.0555 | 0.0498 |
| 4.17 to 5.21 | 0.2318 | 0.1479 | 0.0358 | 0.0481 |
| 5.21 to 6.25 | 0.1243 | 0.0785 | 0.0160 | 0.0298 |
| 6.25 to 7.29 | 0.1502 | 0.1112 | 0.0290 | 0.0100 |
| 7.29 to 8.33 | 0.1677 | 0.1319 | 0.0306 | 0.0052 |
| 8.33 to 9.37 | 0.0020 | 0.0016 | 0.0004 | 0.0000 |
| 9.37 to 10.41 | 0.1220 | 0.1169 | 0.0048 | 0.0003 |
| 10.41 to 11.46 | 0.4212 | 0.3554 | 0.0649 | 0.0010 |
| 11.46 to 12.50 | 0.1568 | 0.1328 | 0.0234 | 0.0006 |
| 12.50 to 13.54 | 0.0579 | 0.0478 | 0.0100 | 0.0002 |
| 13.54 to 14.58 | 0.0021 | 0.0017 | 0.0004 | 0.0000 |
| 15.62 to 16.66 | 0.0400 | 0.0186 | 0.0214 | 0.0000 |
| 16.66 to 17.70 | 0.0200 | 0.0115 | 0.0085 | 0.0000 |
| 18.74 to 19.79 | 0.0200 | 0.0141 | 0.0059 | 0.0000 |
| 20.83 to 21.87 | 0.0200 | 0.0149 | 0.0050 | 0.0000 |
| 21.87 to 22.91 | 0.0056 | 0.0043 | 0.0014 | 0.0000 |
| 22.91 to 23.95 | 0.0493 | 0.0357 | 0.0135 | 0.0001 |
| 23.95 to 24.99 | 0.0486 | 0.0368 | 0.0118 | 0.0001 |
| 24.99 to 26.03 | 0.0362 | 0.0301 | 0.0061 | 0.0000 |
| 26.03 to 27.08 | 0.0007 | 0.0006 | 0.0002 | 0.0000 |
| 27.08 to 28.12 | 0.1687 | 0.1359 | 0.0328 | 0.0001 |
| 28.12 to 29.16 | 0.2667 | 0.1990 | 0.0675 | 0.0001 |
| 29.16 to 30.20 | 0.0270 | 0.0195 | 0.0075 | 0.0000 |
| 30.20 to 31.24 | 0.0971 | 0.0691 | 0.0280 | 0.0000 |

#### Heat capacity and entropy

With x = hν/kT, a mode adds k·x²eˣ/(eˣ − 1)² to the heat capacity, k[x/(eˣ − 1) − ln(1 − e⁻ˣ)] to the entropy, and hν/2 + kT ln(1 − e⁻ˣ) to the free energy. These are averaged over the mesh, and given per atom. The mean square frequency is 234.99 THz², which corresponds to a Debye temperature of (h/k)·√(5⟨ν²⟩/3) = 950 K.

| T (K) | Free energy (meV) | Energy (meV) | Entropy (k) | Cv (k) | Cv (J/(g K)) |
| --- | --- | --- | --- | --- | --- |
| 0 | 74.23 | 74.23 | 0.0000 | 0.0000 | 0.0000 |
| 30 | 74.15 | 74.44 | 0.1139 | 0.2534 | 0.0638 |
| 40 | 74.01 | 74.73 | 0.2073 | 0.4028 | 0.1014 |
| 50 | 73.79 | 75.13 | 0.3127 | 0.5455 | 0.1373 |
| 75 | 72.81 | 76.66 | 0.5950 | 0.8583 | 0.2160 |
| 100 | 71.22 | 78.80 | 0.8790 | 1.1210 | 0.2822 |
| 125 | 69.03 | 81.46 | 1.1534 | 1.3405 | 0.3374 |
| 150 | 66.26 | 84.55 | 1.4144 | 1.5218 | 0.3831 |
| 200 | 59.12 | 91.74 | 1.8927 | 1.8019 | 0.4536 |
| 250 | 50.03 | 99.98 | 2.3185 | 2.0136 | 0.5069 |
| 300 | 39.20 | 109.03 | 2.7010 | 2.1817 | 0.5492 |
| 350 | 26.80 | 118.73 | 3.0478 | 2.3169 | 0.5832 |
| 400 | 12.98 | 128.96 | 3.3646 | 2.4257 | 0.6106 |
| 450 | −2.15 | 139.60 | 3.6555 | 2.5134 | 0.6327 |
| 500 | −18.49 | 150.59 | 3.9241 | 2.5843 | 0.6505 |
| 600 | −54.43 | 173.34 | 4.4052 | 2.6892 | 0.6769 |
| 700 | −94.24 | 196.84 | 4.8255 | 2.7606 | 0.6949 |
| 800 | −137.45 | 220.86 | 5.1976 | 2.8108 | 0.7075 |
| 900 | −183.70 | 245.25 | 5.5308 | 2.8471 | 0.7167 |
| 1000 | −232.68 | 269.90 | 5.8323 | 2.8741 | 0.7235 |

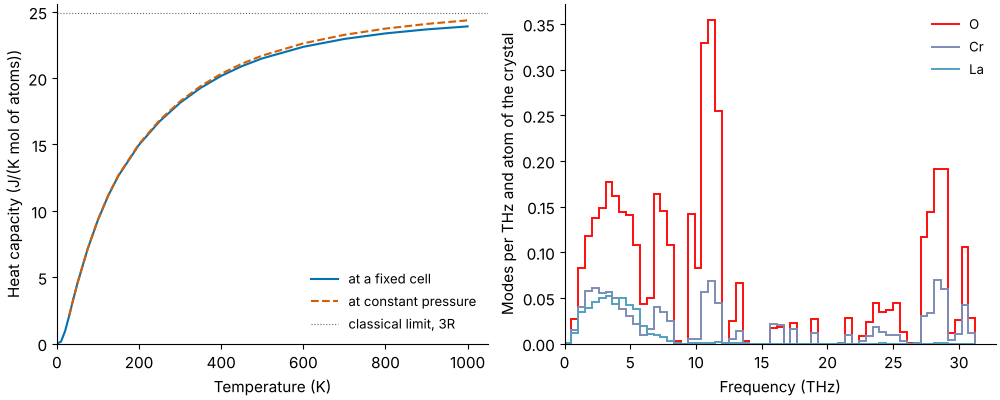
The lattice's heat capacity in S3 (left), and the density of the phonons from which it comes, divided among the elements by their shares of each mode's kinetic energy (right).

#### Stiffness

The cell was strained by ±0.6% in each of the six Voigt directions, with shears as engineering strains, and its atoms were relaxed each time. x, y and z are the Cartesian axes in which the conventional cell's unit vectors are a = (1.000, 0.000, 0.000), b = (0.078, 0.997, 0.000), c = (0.331, 0.333, 0.883). Stresses are in GPa, and positive in tension.

| Strain | xx | yy | zz | yz | xz | xy | Energy (meV/atom) | Largest shift (Å) |
| --- | --- | --- | --- | --- | --- | --- | --- | --- |
| +xx | 0.357 | 0.167 | 0.134 | 0.003 | 0.018 | 0.018 | 0.104 | 0.036 |
| −xx | −0.362 | −0.169 | −0.137 | −0.005 | −0.015 | −0.020 | 0.105 | 0.036 |
| +yy | 0.166 | 0.362 | 0.129 | 0.055 | −0.026 | 0.008 | 0.105 | 0.035 |
| −yy | −0.170 | −0.363 | −0.128 | −0.060 | 0.026 | −0.012 | 0.106 | 0.036 |
| +zz | 0.133 | 0.128 | 0.312 | 0.022 | −0.007 | −0.023 | 0.091 | 0.031 |
| −zz | −0.137 | −0.129 | −0.319 | −0.022 | 0.012 | 0.024 | 0.093 | 0.032 |
| +yz | 0.003 | 0.057 | 0.022 | 0.163 | −0.021 | −0.044 | 0.048 | 0.031 |
| −yz | −0.004 | −0.058 | −0.022 | −0.162 | 0.022 | 0.046 | 0.048 | 0.031 |
| +xz | 0.016 | −0.026 | −0.010 | −0.021 | 0.143 | −0.022 | 0.042 | 0.025 |
| −xz | −0.017 | 0.026 | 0.009 | 0.022 | −0.140 | 0.020 | 0.041 | 0.027 |
| +xy | 0.019 | 0.009 | −0.024 | −0.044 | −0.020 | 0.143 | 0.042 | 0.025 |
| −xy | −0.020 | −0.010 | 0.023 | 0.046 | 0.022 | −0.145 | 0.043 | 0.025 |

Each column of the stiffness is the difference between two such stresses over 0.012. So C₁₁ = (0.357 − (−0.362))/0.012 = 59.9 GPa. Making the matrix symmetric and giving it the relaxed structure's symmetry changes no entry by more than 0.1 GPa.

| C (GPa) | xx | yy | zz | yz | xz | xy |
| --- | --- | --- | --- | --- | --- | --- |
| xx | 59.9 | 28.0 | 22.5 | 0.6 | 2.8 | 3.2 |
| yy | 28.0 | 60.3 | 21.4 | 9.6 | −4.3 | 1.6 |
| zz | 22.5 | 21.4 | 52.6 | 3.7 | −1.6 | −3.9 |
| yz | 0.6 | 9.6 | 3.7 | 27.1 | −3.6 | −7.5 |
| xz | 2.8 | −4.3 | −1.6 | −3.6 | 23.6 | −3.5 |
| xy | 3.2 | 1.6 | −3.9 | −7.5 | −3.5 | 24.0 |

Its least eigenvalue is 14.0 GPa, so it resists every strain. Its inverse is the compliance S, and one over the sum of S's upper left nine entries is the static bulk modulus under even pressure, 33.9 GPa.

#### Grüneisen parameters

The force constants were calculated again in each of the twelve strained cells. A mode with eigenvector e and angular frequency ω then has γᵢ = −⟨e|∂D/∂εᵢ|e⟩/(2ω²) = −∂ln ω/∂εᵢ, where D is the dynamical matrix, and its volume parameter is the mean of γ along x, y and z. The optical modes at Γ are these. Modes within 0.005 THz share their mean. No separate long-range electric term is added to the phonons, so the splitting of longitudinal from transverse optical modes is missing at Γ and rough near it.

| Mode | THz | Mostly | γ xx | γ yy | γ zz | γ volume |
| --- | --- | --- | --- | --- | --- | --- |
| 4 | 1.04 | O 70% | 0.02 | −4.84 | −7.30 | −4.04 |
| 5 | 1.31 | O 54% | −1.06 | −1.92 | 0.54 | −0.81 |
| 6 | 1.39 | O 64% | 0.59 | −0.21 | −1.89 | −0.50 |
| 7 | 1.60 | O 58% | 1.68 | 1.14 | −0.67 | 0.72 |
| 8 | 1.68 | O 57% | 1.16 | 0.21 | −0.27 | 0.37 |
| 9 | 1.79 | O 66% | 1.51 | 1.17 | 1.65 | 1.44 |
| 10 | 2.00 | O 60% | 0.89 | 0.80 | −0.35 | 0.45 |
| 11 | 2.02 | O 61% | 1.00 | 2.53 | 1.44 | 1.66 |
| 12 | 2.10 | O 63% | 0.49 | 0.62 | −0.96 | 0.05 |
| 13 | 2.27 | O 50% | −0.32 | −0.36 | −0.13 | −0.27 |
| 14 | 2.38 | O 60% | −0.01 | 0.43 | 0.40 | 0.27 |
| 15 | 2.40 | O 53% | 0.70 | 0.60 | 0.19 | 0.49 |
| 16 | 2.46 | O 50% | 0.83 | 0.96 | 0.47 | 0.75 |
| 17 | 2.61 | O 60% | 1.58 | 0.90 | 0.99 | 1.16 |
| 18 | 2.68 | O 58% | 0.52 | 1.16 | 0.77 | 0.82 |
| 19 | 2.71 | O 64% | 0.12 | 0.38 | 0.37 | 0.29 |
| 20 | 2.86 | O 61% | 0.00 | 0.28 | −0.32 | −0.01 |
| 21 | 2.97 | O 50% | 0.08 | 0.09 | 0.96 | 0.38 |
| 22 | 2.98 | O 68% | 0.06 | 0.83 | 0.19 | 0.36 |
| 23 | 3.00 | O 57% | 0.82 | 0.19 | 0.73 | 0.58 |
| 24 | 3.08 | O 62% | 0.92 | 1.29 | 0.98 | 1.07 |
| 25 | 3.13 | O 49% | 0.66 | 0.62 | 0.53 | 0.61 |
| 26 | 3.22 | O 54% | 0.70 | 0.72 | 0.57 | 0.66 |
| 27 | 3.31 | O 47% | 1.60 | 1.12 | 0.36 | 1.02 |
| 28 | 3.36 | O 54% | 0.34 | 0.64 | 0.84 | 0.60 |
| 29 | 3.42 | O 63% | 0.86 | 0.29 | 0.15 | 0.44 |
| 30 | 3.47 | O 57% | 1.05 | 1.26 | 0.55 | 0.95 |
| 31 | 3.52 | O 65% | 0.46 | 0.73 | 0.67 | 0.62 |
| 32 | 3.61 | O 63% | 0.96 | 1.88 | 1.27 | 1.37 |
| 33 | 3.66 | O 66% | 0.73 | 1.60 | 1.95 | 1.43 |
| 34 | 3.73 | O 57% | 1.01 | 0.92 | 0.67 | 0.87 |
| 35 | 3.79 | O 69% | 1.95 | 1.80 | 1.83 | 1.86 |
| 36 | 3.91 | O 60% | 1.52 | 1.86 | 1.34 | 1.57 |
| 37 | 4.01 | O 80% | 1.07 | 1.41 | 1.14 | 1.21 |
| 38 | 4.11 | O 64% | 0.94 | 0.66 | 1.25 | 0.95 |
| 39 | 4.17 | O 54% | 1.66 | 2.03 | 1.88 | 1.86 |
| 40 | 4.29 | O 57% | 1.15 | 0.79 | 0.14 | 0.69 |
| 41 | 4.33 | O 63% | 1.38 | 1.24 | 1.53 | 1.38 |
| 42 | 4.46 | O 62% | 1.28 | 0.59 | 0.44 | 0.77 |
| 43 | 4.50 | O 57% | 0.82 | 1.67 | 1.16 | 1.22 |
| 44 | 4.65 | O 72% | 1.62 | 1.94 | 0.42 | 1.33 |
| 45 | 4.73 | O 53% | 0.90 | 1.66 | 0.71 | 1.09 |
| 46 | 4.84 | O 68% | 1.55 | 0.93 | 0.95 | 1.14 |
| 47 | 4.86 | O 74% | 1.67 | 1.81 | 1.53 | 1.67 |
| 48 | 4.90 | O 78% | 1.11 | 1.39 | 1.27 | 1.26 |
| 49 | 5.02 | O 65% | 1.84 | 1.19 | 1.40 | 1.48 |
| 50 | 5.05 | O 58% | 2.08 | 1.10 | 1.39 | 1.52 |
| 51 | 5.22 | O 70% | 2.46 | 1.65 | 1.77 | 1.96 |
| 52 | 5.27 | O 62% | 2.25 | 1.81 | 1.13 | 1.73 |
| 53 | 5.42 | O 60% | 2.24 | 1.71 | 1.55 | 1.84 |
| 54 | 5.59 | O 58% | 1.45 | 1.57 | 0.58 | 1.20 |
| 55 | 5.75 | O 65% | 1.33 | 1.37 | 1.96 | 1.55 |
| 56 | 5.81 | O 62% | 2.37 | 1.56 | 1.60 | 1.84 |
| 57 | 6.25 | O 65% | 1.89 | 1.56 | 1.13 | 1.53 |
| 58 | 6.67 | O 67% | 1.34 | 0.65 | 0.62 | 0.87 |
| 59 | 6.78 | O 78% | 0.36 | 0.37 | 0.49 | 0.41 |
| 60 | 6.87 | O 81% | 1.33 | 2.36 | 2.33 | 2.01 |
| 61 | 7.02 | O 78% | 0.69 | 0.85 | 0.94 | 0.83 |
| 62 | 7.11 | O 79% | 0.26 | 0.31 | 0.09 | 0.22 |
| 63 | 7.16 | O 78% | 0.55 | 0.41 | 0.62 | 0.53 |
| 64 | 7.23 | O 81% | 0.38 | 0.31 | 0.47 | 0.39 |
| 65 | 7.33 | O 79% | 0.72 | 0.59 | 0.83 | 0.71 |
| 66 | 7.38 | O 80% | 0.72 | 0.57 | 0.19 | 0.49 |
| 67 | 7.46 | O 77% | 0.63 | 0.56 | 0.81 | 0.67 |
| 68 | 7.61 | O 80% | 0.34 | 0.30 | 0.42 | 0.35 |
| 69 | 7.78 | O 82% | 0.25 | 0.56 | 0.19 | 0.33 |
| 70 | 8.07 | O 78% | 0.25 | −0.01 | 0.13 | 0.12 |
| 71 | 8.13 | O 82% | 0.04 | 0.30 | 0.16 | 0.16 |
| 72 | 8.35 | O 79% | −0.01 | 0.12 | −0.13 | −0.01 |
| 73 | 9.68 | O 97% | 0.20 | 0.18 | 0.10 | 0.16 |
| 74 | 9.72 | O 96% | 0.17 | 0.14 | 0.11 | 0.14 |
| 75 | 9.83 | O 98% | 0.18 | 0.20 | 0.20 | 0.19 |
| 76 | 9.89 | O 97% | 0.18 | 0.07 | 0.11 | 0.12 |
| 77 | 9.97 | O 95% | 0.17 | 0.13 | 0.16 | 0.16 |
| 78 | 10.32 | O 94% | 0.12 | 0.25 | 0.10 | 0.16 |
| 79 | 10.43 | O 90% | 0.17 | 0.22 | 0.16 | 0.19 |
| 80 | 10.54 | O 88% | 0.03 | −0.05 | −0.07 | −0.03 |
| 81 | 10.60 | O 84% | 0.09 | 0.12 | 0.10 | 0.10 |
| 82 | 10.61 | O 86% | −0.01 | −0.09 | 0.01 | −0.03 |
| 83 | 10.65 | O 83% | 0.15 | 0.04 | 0.04 | 0.08 |
| 84 | 10.71 | O 81% | 0.15 | 0.03 | 0.04 | 0.07 |
| 85 | 10.78 | O 83% | −0.01 | −0.03 | −0.02 | −0.02 |
| 86 | 10.82 | O 86% | 0.21 | 0.29 | 0.23 | 0.24 |
| 87 | 10.86 | O 83% | 0.07 | 0.01 | 0.10 | 0.06 |
| 88 | 10.89 | O 86% | 0.14 | 0.17 | 0.18 | 0.16 |
| 89 | 10.95 | O 85% | 0.12 | 0.18 | 0.01 | 0.10 |
| 90 | 11.00 | O 83% | 0.09 | 0.18 | 0.20 | 0.15 |
| 91 | 11.01 | O 85% | 0.19 | 0.18 | 0.21 | 0.19 |
| 92 | 11.05 | O 81% | 0.14 | 0.07 | 0.15 | 0.12 |
| 93 | 11.10 | O 83% | 0.14 | 0.09 | 0.11 | 0.11 |
| 94 | 11.19 | O 84% | 0.07 | −0.01 | 0.18 | 0.08 |
| 95 | 11.22 | O 82% | 0.11 | 0.01 | 0.15 | 0.09 |
| 96 | 11.28 | O 82% | 0.33 | 0.07 | 0.29 | 0.23 |
| 97 | 11.31 | O 86% | 0.17 | 0.18 | 0.22 | 0.19 |
| 98 | 11.36 | O 84% | 0.34 | 0.20 | 0.28 | 0.28 |
| 99 | 11.39 | O 79% | 0.17 | 0.19 | 0.25 | 0.20 |
| 100 | 11.49 | O 86% | 0.39 | 0.21 | 0.28 | 0.29 |
| 101 | 11.53 | O 88% | 0.34 | 0.40 | 0.42 | 0.39 |
| 102 | 11.60 | O 88% | 0.32 | 0.27 | 0.40 | 0.33 |
| 103 | 11.66 | O 86% | 0.38 | 0.37 | 0.45 | 0.40 |
| 104 | 11.69 | O 82% | 0.19 | 0.15 | 0.32 | 0.22 |
| 105 | 11.75 | O 86% | 0.27 | 0.15 | 0.37 | 0.27 |
| 106 | 11.79 | O 86% | 0.46 | 0.40 | 0.32 | 0.39 |
| 107 | 11.93 | O 80% | 0.32 | 0.30 | 0.35 | 0.32 |
| 108 | 12.94 | O 83% | 0.32 | 0.86 | 0.73 | 0.64 |
| 109 | 13.24 | O 83% | 0.22 | 0.32 | 0.55 | 0.36 |
| 110 | 13.52 | O 82% | 0.36 | 0.72 | 0.68 | 0.59 |
| 111 | 15.98 | Cr 54% | 0.69 | 0.92 | 0.25 | 0.62 |
| 112 | 16.25 | Cr 53% | 0.67 | 0.69 | 0.25 | 0.53 |
| 113 | 17.23 | O 57% | 0.83 | 0.70 | 0.63 | 0.72 |
| 114 | 19.16 | O 71% | 0.24 | 0.66 | 0.32 | 0.41 |
| 115 | 21.43 | O 75% | 0.03 | −0.17 | −0.11 | −0.08 |
| 116 | 23.08 | O 76% | 0.10 | 0.13 | 0.01 | 0.08 |
| 117 | 23.43 | O 75% | 0.13 | 0.13 | 0.13 | 0.13 |
| 118 | 23.71 | O 68% | 0.34 | 0.15 | 0.16 | 0.22 |
| 119 | 24.06 | O 71% | 0.25 | 0.06 | 0.08 | 0.13 |
| 120 | 24.58 | O 75% | 0.10 | 0.16 | 0.10 | 0.12 |
| 121 | 24.79 | O 83% | 0.24 | 0.17 | 0.21 | 0.21 |
| 122 | 25.44 | O 85% | 0.33 | 0.16 | 0.49 | 0.32 |
| 123 | 27.08 | O 76% | 0.11 | 0.20 | 0.26 | 0.19 |
| 124 | 27.17 | O 74% | 0.08 | 0.23 | 0.23 | 0.18 |
| 125 | 27.32 | O 92% | 0.15 | 0.07 | 0.08 | 0.10 |
| 126 | 27.51 | O 78% | 0.12 | 0.00 | 0.07 | 0.06 |
| 127 | 27.75 | O 83% | 0.09 | −0.02 | 0.04 | 0.04 |
| 128 | 27.86 | O 90% | 0.19 | 0.20 | 0.19 | 0.19 |
| 129 | 27.88 | O 79% | 0.15 | 0.18 | 0.17 | 0.17 |
| 130 | 28.04 | O 74% | 0.26 | 0.29 | 0.18 | 0.24 |
| 131 | 28.08 | O 74% | 0.22 | 0.21 | 0.17 | 0.20 |
| 132 | 28.11 | O 74% | 0.21 | 0.24 | 0.15 | 0.20 |
| 133 | 28.21 | O 75% | 0.16 | 0.16 | 0.10 | 0.14 |
| 134 | 28.26 | O 69% | 0.22 | 0.24 | 0.17 | 0.21 |
| 135 | 28.41 | O 74% | 0.14 | 0.26 | 0.11 | 0.17 |
| 136 | 28.49 | O 76% | 0.19 | 0.18 | 0.13 | 0.16 |
| 137 | 28.60 | O 76% | 0.17 | 0.22 | 0.15 | 0.18 |
| 138 | 28.65 | O 72% | 0.19 | 0.22 | 0.12 | 0.18 |
| 139 | 28.69 | O 73% | 0.20 | 0.19 | 0.15 | 0.18 |
| 140 | 28.78 | O 75% | 0.21 | 0.25 | 0.17 | 0.21 |
| 141 | 28.85 | O 76% | 0.26 | 0.23 | 0.21 | 0.24 |
| 142 | 28.92 | O 76% | 0.13 | 0.16 | 0.06 | 0.12 |
| 143 | 29.04 | O 77% | 0.16 | 0.20 | 0.07 | 0.15 |
| 144 | 29.08 | O 74% | 0.25 | 0.26 | 0.18 | 0.23 |
| 145 | 29.21 | O 77% | 0.16 | 0.19 | 0.15 | 0.16 |
| 146 | 30.24 | O 71% | 0.17 | 0.19 | 0.12 | 0.16 |
| 147 | 30.38 | O 72% | 0.06 | 0.05 | 0.09 | 0.07 |
| 148 | 30.39 | O 71% | 0.06 | 0.09 | 0.16 | 0.10 |
| 149 | 30.54 | O 71% | 0.11 | 0.13 | 0.10 | 0.11 |
| 150 | 30.66 | O 71% | 0.19 | 0.17 | 0.10 | 0.15 |

Over the whole mesh, with the branches numbered by frequency at each wave vector:

| Branch | Range (THz) | Mean γ | Its standard deviation | Heat capacity at 300 K (k) | Mostly |
| --- | --- | --- | --- | --- | --- |
| 1 | 0.22 to 1.07 | −2.63 | 1.45 | 0.998 | O 52% |
| 2 | 0.28 to 1.28 | −1.04 | 0.89 | 0.998 | O 47% |
| 3 | 0.40 to 1.35 | −1.12 | 1.07 | 0.997 | O 51% |
| 4 | 1.03 to 1.49 | −0.70 | 0.98 | 0.996 | O 54% |
| 5 | 1.30 to 1.63 | −0.34 | 0.54 | 0.996 | O 53% |
| 6 | 1.37 to 1.68 | −0.23 | 0.54 | 0.995 | O 54% |
| 7 | 1.54 to 1.78 | −0.15 | 0.47 | 0.994 | O 53% |
| 8 | 1.65 to 1.87 | 0.11 | 0.41 | 0.993 | O 54% |
| 9 | 1.77 to 1.96 | 0.29 | 0.45 | 0.993 | O 57% |
| 10 | 1.84 to 2.02 | 0.29 | 0.39 | 0.992 | O 56% |
| 11 | 1.91 to 2.12 | 0.45 | 0.41 | 0.991 | O 56% |
| 12 | 2.03 to 2.19 | 0.33 | 0.35 | 0.991 | O 56% |
| 13 | 2.10 to 2.27 | 0.47 | 0.37 | 0.990 | O 55% |
| 14 | 2.17 to 2.39 | 0.50 | 0.26 | 0.989 | O 56% |
| 15 | 2.27 to 2.48 | 0.52 | 0.27 | 0.988 | O 56% |
| 16 | 2.33 to 2.55 | 0.61 | 0.28 | 0.987 | O 57% |
| 17 | 2.42 to 2.62 | 0.55 | 0.30 | 0.987 | O 58% |
| 18 | 2.51 to 2.67 | 0.50 | 0.29 | 0.986 | O 59% |
| 19 | 2.59 to 2.75 | 0.54 | 0.28 | 0.985 | O 59% |
| 20 | 2.68 to 2.85 | 0.58 | 0.29 | 0.984 | O 59% |
| 21 | 2.75 to 2.93 | 0.57 | 0.22 | 0.983 | O 58% |
| 22 | 2.83 to 2.98 | 0.59 | 0.22 | 0.982 | O 56% |
| 23 | 2.89 to 3.09 | 0.62 | 0.21 | 0.981 | O 57% |
| 24 | 3.02 to 3.16 | 0.58 | 0.20 | 0.980 | O 60% |
| 25 | 3.08 to 3.23 | 0.67 | 0.20 | 0.979 | O 61% |
| 26 | 3.14 to 3.29 | 0.73 | 0.22 | 0.978 | O 61% |
| 27 | 3.20 to 3.36 | 0.83 | 0.20 | 0.977 | O 62% |
| 28 | 3.28 to 3.43 | 1.03 | 0.23 | 0.976 | O 62% |
| 29 | 3.35 to 3.47 | 1.01 | 0.25 | 0.975 | O 62% |
| 30 | 3.44 to 3.57 | 1.02 | 0.27 | 0.974 | O 62% |
| 31 | 3.51 to 3.65 | 1.21 | 0.29 | 0.973 | O 63% |
| 32 | 3.58 to 3.74 | 1.28 | 0.23 | 0.972 | O 62% |
| 33 | 3.64 to 3.78 | 1.25 | 0.21 | 0.971 | O 63% |
| 34 | 3.70 to 3.85 | 1.20 | 0.21 | 0.970 | O 62% |
| 35 | 3.78 to 3.91 | 1.18 | 0.20 | 0.969 | O 65% |
| 36 | 3.86 to 4.01 | 1.20 | 0.22 | 0.968 | O 65% |
| 37 | 3.95 to 4.10 | 1.16 | 0.17 | 0.966 | O 63% |
| 38 | 4.04 to 4.21 | 1.15 | 0.17 | 0.965 | O 64% |
| 39 | 4.12 to 4.26 | 1.16 | 0.19 | 0.964 | O 62% |
| 40 | 4.20 to 4.37 | 1.18 | 0.19 | 0.962 | O 61% |
| 41 | 4.28 to 4.50 | 1.25 | 0.16 | 0.960 | O 60% |
| 42 | 4.37 to 4.57 | 1.30 | 0.19 | 0.959 | O 64% |
| 43 | 4.47 to 4.63 | 1.25 | 0.14 | 0.957 | O 63% |
| 44 | 4.55 to 4.70 | 1.33 | 0.16 | 0.955 | O 62% |
| 45 | 4.64 to 4.79 | 1.42 | 0.17 | 0.954 | O 64% |
| 46 | 4.69 to 4.89 | 1.35 | 0.12 | 0.953 | O 63% |
| 47 | 4.81 to 5.02 | 1.35 | 0.16 | 0.950 | O 66% |
| 48 | 4.89 to 5.10 | 1.38 | 0.16 | 0.949 | O 66% |
| 49 | 5.00 to 5.17 | 1.46 | 0.14 | 0.947 | O 68% |
| 50 | 5.08 to 5.31 | 1.49 | 0.15 | 0.945 | O 66% |
| 51 | 5.16 to 5.39 | 1.56 | 0.20 | 0.943 | O 67% |
| 52 | 5.28 to 5.46 | 1.57 | 0.23 | 0.941 | O 66% |
| 53 | 5.36 to 5.61 | 1.59 | 0.18 | 0.938 | O 62% |
| 54 | 5.53 to 5.73 | 1.65 | 0.17 | 0.935 | O 64% |
| 55 | 5.66 to 6.05 | 1.52 | 0.17 | 0.931 | O 60% |
| 56 | 5.80 to 6.22 | 1.43 | 0.15 | 0.927 | O 60% |
| 57 | 6.24 to 6.39 | 1.41 | 0.10 | 0.919 | O 62% |
| 58 | 6.66 to 6.78 | 1.14 | 0.32 | 0.909 | O 70% |
| 59 | 6.77 to 6.88 | 1.06 | 0.47 | 0.906 | O 75% |
| 60 | 6.82 to 6.99 | 0.85 | 0.45 | 0.904 | O 75% |
| 61 | 6.98 to 7.08 | 0.66 | 0.14 | 0.901 | O 78% |
| 62 | 7.03 to 7.14 | 0.57 | 0.19 | 0.899 | O 78% |
| 63 | 7.11 to 7.24 | 0.51 | 0.19 | 0.897 | O 78% |
| 64 | 7.19 to 7.35 | 0.49 | 0.18 | 0.894 | O 77% |
| 65 | 7.30 to 7.43 | 0.66 | 0.30 | 0.892 | O 77% |
| 66 | 7.39 to 7.53 | 0.55 | 0.16 | 0.889 | O 77% |
| 67 | 7.46 to 7.60 | 0.39 | 0.21 | 0.887 | O 78% |
| 68 | 7.56 to 7.74 | 0.33 | 0.16 | 0.884 | O 79% |
| 69 | 7.72 to 7.94 | 0.25 | 0.09 | 0.879 | O 80% |
| 70 | 7.94 to 8.09 | 0.29 | 0.08 | 0.874 | O 80% |
| 71 | 8.08 to 8.21 | 0.18 | 0.07 | 0.870 | O 80% |
| 72 | 8.16 to 8.36 | 0.06 | 0.05 | 0.866 | O 80% |
| 73 | 9.62 to 9.70 | 0.15 | 0.02 | 0.823 | O 96% |
| 74 | 9.68 to 9.77 | 0.18 | 0.03 | 0.820 | O 96% |
| 75 | 9.80 to 9.83 | 0.14 | 0.03 | 0.818 | O 97% |
| 76 | 9.86 to 9.91 | 0.13 | 0.02 | 0.815 | O 96% |
| 77 | 9.96 to 10.00 | 0.17 | 0.01 | 0.812 | O 95% |
| 78 | 10.29 to 10.36 | 0.14 | 0.01 | 0.801 | O 94% |
| 79 | 10.39 to 10.46 | 0.06 | 0.06 | 0.797 | O 88% |
| 80 | 10.46 to 10.55 | 0.02 | 0.06 | 0.795 | O 88% |
| 81 | 10.53 to 10.61 | 0.08 | 0.04 | 0.792 | O 86% |
| 82 | 10.61 to 10.65 | 0.09 | 0.05 | 0.790 | O 84% |
| 83 | 10.64 to 10.71 | 0.09 | 0.05 | 0.789 | O 84% |
| 84 | 10.71 to 10.78 | 0.12 | 0.06 | 0.786 | O 84% |
| 85 | 10.76 to 10.82 | 0.10 | 0.04 | 0.785 | O 84% |
| 86 | 10.79 to 10.86 | 0.12 | 0.05 | 0.783 | O 85% |
| 87 | 10.81 to 10.89 | 0.11 | 0.05 | 0.782 | O 85% |
| 88 | 10.88 to 10.95 | 0.11 | 0.06 | 0.781 | O 85% |
| 89 | 10.92 to 10.98 | 0.15 | 0.05 | 0.779 | O 84% |
| 90 | 10.96 to 11.04 | 0.14 | 0.04 | 0.778 | O 84% |
| 91 | 10.99 to 11.10 | 0.13 | 0.04 | 0.776 | O 83% |
| 92 | 11.04 to 11.13 | 0.14 | 0.04 | 0.775 | O 84% |
| 93 | 11.10 to 11.16 | 0.14 | 0.05 | 0.773 | O 84% |
| 94 | 11.15 to 11.20 | 0.13 | 0.04 | 0.771 | O 83% |
| 95 | 11.19 to 11.25 | 0.15 | 0.03 | 0.770 | O 83% |
| 96 | 11.24 to 11.32 | 0.17 | 0.05 | 0.768 | O 83% |
| 97 | 11.29 to 11.34 | 0.21 | 0.04 | 0.767 | O 84% |
| 98 | 11.32 to 11.40 | 0.24 | 0.03 | 0.765 | O 84% |
| 99 | 11.38 to 11.46 | 0.23 | 0.05 | 0.763 | O 84% |
| 100 | 11.44 to 11.52 | 0.29 | 0.06 | 0.761 | O 84% |
| 101 | 11.48 to 11.58 | 0.33 | 0.04 | 0.759 | O 85% |
| 102 | 11.55 to 11.61 | 0.34 | 0.03 | 0.757 | O 88% |
| 103 | 11.59 to 11.69 | 0.33 | 0.04 | 0.755 | O 85% |
| 104 | 11.64 to 11.75 | 0.27 | 0.04 | 0.753 | O 83% |
| 105 | 11.71 to 11.82 | 0.30 | 0.04 | 0.751 | O 84% |
| 106 | 11.78 to 11.95 | 0.35 | 0.03 | 0.748 | O 84% |
| 107 | 11.88 to 11.98 | 0.33 | 0.02 | 0.744 | O 83% |
| 108 | 12.95 to 13.05 | 0.61 | 0.01 | 0.706 | O 82% |
| 109 | 13.19 to 13.32 | 0.38 | 0.03 | 0.696 | O 83% |
| 110 | 13.40 to 13.57 | 0.61 | 0.03 | 0.688 | O 82% |
| 111 | 15.98 to 16.02 | 0.62 | 0.00 | 0.595 | Cr 54% |
| 112 | 16.24 to 16.29 | 0.53 | 0.00 | 0.586 | Cr 52% |
| 113 | 17.22 to 17.25 | 0.72 | 0.00 | 0.550 | O 58% |
| 114 | 19.16 to 19.18 | 0.41 | 0.00 | 0.482 | O 71% |
| 115 | 21.34 to 21.65 | −0.06 | 0.01 | 0.405 | O 75% |
| 116 | 22.71 to 23.20 | 0.10 | 0.02 | 0.360 | O 75% |
| 117 | 23.33 to 23.78 | 0.17 | 0.03 | 0.343 | O 71% |
| 118 | 23.48 to 24.12 | 0.14 | 0.03 | 0.336 | O 72% |
| 119 | 24.05 to 24.58 | 0.13 | 0.02 | 0.325 | O 72% |
| 120 | 24.48 to 24.86 | 0.20 | 0.05 | 0.312 | O 79% |
| 121 | 24.79 to 25.47 | 0.21 | 0.08 | 0.299 | O 81% |
| 122 | 25.39 to 26.07 | 0.23 | 0.10 | 0.290 | O 84% |
| 123 | 27.06 to 27.21 | 0.19 | 0.01 | 0.252 | O 76% |
| 124 | 27.17 to 27.30 | 0.16 | 0.02 | 0.250 | O 77% |
| 125 | 27.33 to 27.53 | 0.11 | 0.01 | 0.246 | O 87% |
| 126 | 27.51 to 27.67 | 0.06 | 0.02 | 0.242 | O 80% |
| 127 | 27.75 to 27.82 | 0.06 | 0.02 | 0.237 | O 86% |
| 128 | 27.82 to 27.89 | 0.17 | 0.02 | 0.236 | O 88% |
| 129 | 27.89 to 28.04 | 0.18 | 0.01 | 0.234 | O 79% |
| 130 | 27.97 to 28.10 | 0.20 | 0.02 | 0.232 | O 76% |
| 131 | 28.05 to 28.19 | 0.22 | 0.03 | 0.230 | O 73% |
| 132 | 28.12 to 28.29 | 0.21 | 0.03 | 0.229 | O 74% |
| 133 | 28.19 to 28.32 | 0.18 | 0.03 | 0.228 | O 73% |
| 134 | 28.27 to 28.40 | 0.18 | 0.02 | 0.226 | O 74% |
| 135 | 28.34 to 28.48 | 0.18 | 0.02 | 0.224 | O 74% |
| 136 | 28.40 to 28.56 | 0.18 | 0.02 | 0.223 | O 73% |
| 137 | 28.50 to 28.66 | 0.18 | 0.01 | 0.221 | O 73% |
| 138 | 28.58 to 28.71 | 0.19 | 0.02 | 0.219 | O 74% |
| 139 | 28.68 to 28.81 | 0.17 | 0.02 | 0.218 | O 73% |
| 140 | 28.75 to 28.87 | 0.18 | 0.03 | 0.216 | O 75% |
| 141 | 28.82 to 28.91 | 0.16 | 0.03 | 0.215 | O 78% |
| 142 | 28.87 to 28.98 | 0.15 | 0.02 | 0.214 | O 78% |
| 143 | 28.96 to 29.11 | 0.18 | 0.02 | 0.211 | O 78% |
| 144 | 29.08 to 29.19 | 0.21 | 0.02 | 0.209 | O 76% |
| 145 | 29.24 to 30.23 | 0.15 | 0.02 | 0.195 | O 72% |
| 146 | 30.07 to 30.34 | 0.12 | 0.01 | 0.188 | O 71% |
| 147 | 30.29 to 30.43 | 0.11 | 0.02 | 0.186 | O 71% |
| 148 | 30.40 to 30.54 | 0.10 | 0.01 | 0.184 | O 71% |
| 149 | 30.52 to 30.76 | 0.12 | 0.02 | 0.182 | O 71% |
| 150 | 30.65 to 31.24 | 0.16 | 0.01 | 0.175 | O 71% |

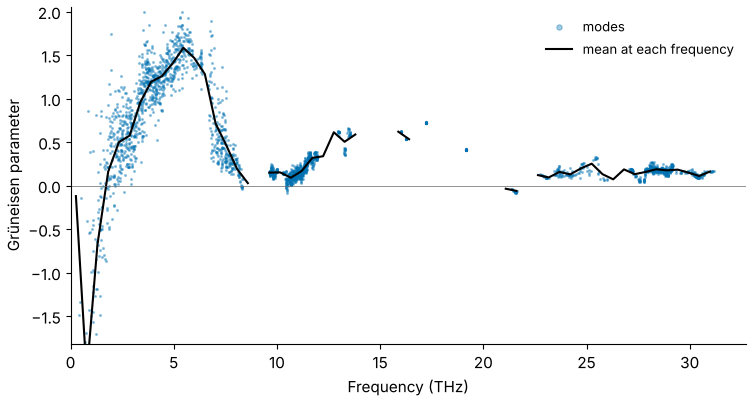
The volume Grüneisen parameters of 2,500 modes of S3 picked at random from the mesh, of which 20 lie outside the plot. A positive one softens as the crystal swells. Modes with a negative one hold 7.5% of the heat capacity at 300 K.

#### Expansion to first order

Warming at a fixed cell builds up a thermal pressure, positive in compression, whose slope with temperature is Σ c·γᵢ/V over the modes, where c is a mode's heat capacity. Letting the cell yield turns that into α = S·Σ c·γ/V. At 300 K, Cv = 2.1817 k per atom and V = 15.435 Å³ per atom, so Cv/V = 1.9515 MPa/K.

| Direction | γ, weighted by heat capacity | Thermal pressure's slope (MPa/K) | α (10⁻⁶/K) |
| --- | --- | --- | --- |
| xx | 0.615 | 1.199 | 14.96 |
| yy | 0.529 | 1.032 | 10.29 |
| zz | 0.428 | 0.836 | 4.84 |
| yz | −0.063 | −0.123 | −15.06 |
| xz | −0.111 | −0.216 | −13.25 |
| xy | −0.079 | −0.154 | −15.00 |

The first three add up to a volume coefficient of 30.1×10⁻⁶/K, and the shears are engineering strains. The tensor's principal values are −5.2, 14.7, 20.6×10⁻⁶/K. Zero-point motion alone swells the static cell by 0.67% in volume. The heat capacity at constant pressure adds T·V·α·C·α, which is 0.0133 k per atom at 300 K.

| T (K) | γ = αBV/Cv | α along a (10⁻⁶/K) | along b | along c | α volume | Volume over the static one (%) | Cp (J/(K mol of atoms)) |
| --- | --- | --- | --- | --- | --- | --- | --- |
| 30 | 0.027 | 3.63 | −1.00 | −6.68 | 0.18 | 0.669 | 2.107 |
| 40 | 0.269 | 4.98 | −0.10 | −7.33 | 2.86 | 0.671 | 3.350 |
| 50 | 0.415 | 6.28 | 0.99 | −7.41 | 5.96 | 0.675 | 4.538 |
| 75 | 0.571 | 8.96 | 3.42 | −6.86 | 12.92 | 0.699 | 7.145 |
| 100 | 0.604 | 10.77 | 5.09 | −6.15 | 17.83 | 0.738 | 9.337 |
| 125 | 0.601 | 11.97 | 6.22 | −5.53 | 21.22 | 0.787 | 11.172 |
| 150 | 0.589 | 12.79 | 7.01 | −5.03 | 23.63 | 0.843 | 12.690 |
| 200 | 0.564 | 13.85 | 8.05 | −4.29 | 26.78 | 0.970 | 15.043 |
| 250 | 0.542 | 14.51 | 8.71 | −3.78 | 28.75 | 1.109 | 16.828 |
| 300 | 0.523 | 14.96 | 9.15 | −3.40 | 30.10 | 1.256 | 18.250 |
| 350 | 0.509 | 15.29 | 9.48 | −3.11 | 31.07 | 1.409 | 19.399 |
| 400 | 0.497 | 15.54 | 9.72 | −2.88 | 31.80 | 1.567 | 20.329 |
| 450 | 0.489 | 15.73 | 9.91 | −2.71 | 32.36 | 1.727 | 21.084 |
| 500 | 0.481 | 15.88 | 10.05 | −2.57 | 32.79 | 1.890 | 21.698 |
| 600 | 0.471 | 16.09 | 10.26 | −2.37 | 33.41 | 2.221 | 22.621 |
| 700 | 0.465 | 16.24 | 10.40 | −2.23 | 33.82 | 2.557 | 23.264 |
| 800 | 0.460 | 16.33 | 10.50 | −2.14 | 34.10 | 2.897 | 23.731 |
| 900 | 0.457 | 16.40 | 10.56 | −2.07 | 34.30 | 3.239 | 24.082 |
| 1000 | 0.455 | 16.45 | 10.61 | −2.02 | 34.45 | 3.583 | 24.355 |

Under 30 K the mesh is too coarse for the few modes that count.

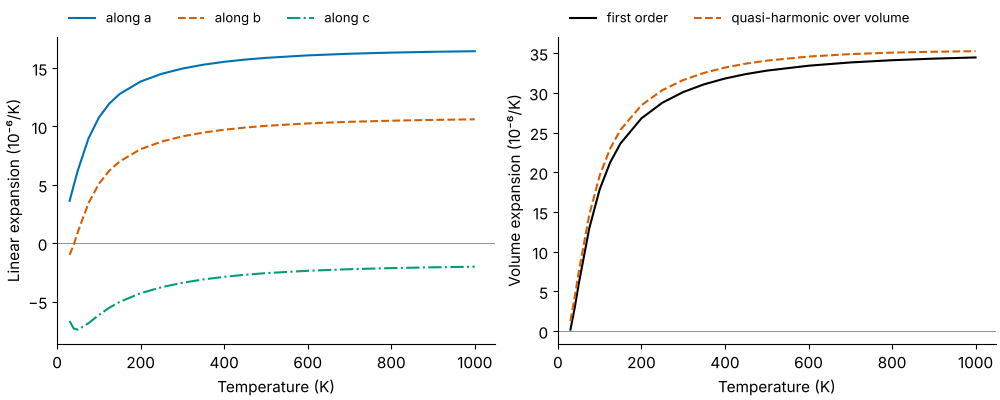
The coefficients of thermal expansion of S3, along the conventional cell's axes to first order (left) and of its volume (right). The quasi-harmonic curve ends where its least free energy leaves the volumes in the fit, or at 1,000 K.

#### The quasi-harmonic approximation over volume

At each of these volumes the cell's shape and the atoms were relaxed in the static potential, and the phonons were calculated again. Energies are in meV per atom, the static one being measured from the static minimum.

| Change (%) | Volume (Å³/atom) | Static energy | Static pressure (GPa) | Lowest mode (THz) | Mean (THz) | Phonons' free energy at 0 K | 300 K | 600 K | 900 K | In the fit |
| --- | --- | --- | --- | --- | --- | --- | --- | --- | --- | --- |
| −3.5 | 14.895 | 2.00 | 1.180 | 0.21 | 12.090 | 75.00 | 40.77 | −51.61 | −179.58 | yes |
| −2.0 | 15.127 | 0.65 | 0.678 | 0.21 | 12.037 | 74.67 | 40.06 | −52.90 | −181.47 | yes |
| −1.0 | 15.281 | 0.16 | 0.340 | 0.21 | 12.002 | 74.45 | 39.62 | −53.69 | −182.62 | yes |
| 0.0 | 15.435 | 0.00 | 0.000 | 0.23 | 11.966 | 74.23 | 39.20 | −54.43 | −183.70 | yes |
| 1.0 | 15.590 | 0.16 | −0.338 | 0.21 | 11.931 | 74.01 | 38.80 | −55.14 | −184.74 | yes |
| 2.0 | 15.744 | 0.65 | −0.671 | 0.22 | 11.895 | 73.79 | 38.39 | −55.85 | −185.78 | yes |
| 3.5 | 15.975 | 1.97 | −1.157 | 0.23 | 11.843 | 73.47 | 37.79 | −56.91 | −187.32 | yes |
| 5.0 | 16.207 | 3.99 | −1.627 | 0.22 | 11.789 | 73.14 | 37.16 | −58.02 | −188.93 | yes |
| 7.0 | 16.516 | 7.70 | −2.221 | 0.21 | 11.718 | 72.69 | 36.25 | −59.64 | −191.30 | yes |
| 9.5 | 16.902 | 10.35 | −1.451 | 0.09 | 11.712 | 72.65 | 35.16 | −61.95 | −194.81 | no |

Modes that are imaginary or under 0.1 THz are left out of the sums, and take their entropy with them. So the fit uses the longest run of volumes round the static one in which a real lowest mode keeps a third of its frequency, the share that is left out changes by under 0.05%, the cell relaxed, and the results lie on smooth curves.

The static energy is fitted by a third-order Birch–Murnaghan curve, which gives the calculated pressures within 0.02 GPa, and the phonons' free energy by a parabola, which misses it at 300 K by at most 0.044 meV per atom. Their sum F is least at the equilibrium volume. There B = V·∂²F/∂V², α = (∂s/∂V)/B with s the entropy, and Cp = Cv + T·V·B·α².

| T (K) | Volume (Å³/atom) | B (GPa) | α volume (10⁻⁶/K) | The same to first order | Cp (J/(K mol of atoms)) |
| --- | --- | --- | --- | --- | --- |
| 0 | 15.5380 | 33.5 | 0.0 | 0.0 | 0.000 |
| 50 | 15.5392 | 33.5 | 7.5 | 6.0 | 4.567 |
| 75 | 15.5437 | 33.5 | 14.6 | 12.9 | 7.179 |
| 100 | 15.5502 | 33.5 | 19.6 | 17.8 | 9.370 |
| 125 | 15.5587 | 33.5 | 23.0 | 21.2 | 11.201 |
| 150 | 15.5680 | 33.5 | 25.4 | 23.6 | 12.716 |
| 200 | 15.5891 | 33.6 | 28.4 | 26.8 | 15.063 |
| 250 | 15.6122 | 33.6 | 30.3 | 28.7 | 16.843 |
| 300 | 15.6365 | 33.6 | 31.6 | 30.1 | 18.262 |
| 350 | 15.6616 | 33.6 | 32.5 | 31.1 | 19.408 |
| 400 | 15.6871 | 33.6 | 33.2 | 31.8 | 20.334 |
| 450 | 15.7134 | 33.7 | 33.7 | 32.4 | 21.085 |
| 500 | 15.7402 | 33.7 | 34.1 | 32.8 | 21.696 |
| 600 | 15.7941 | 33.7 | 34.6 | 33.4 | 22.611 |
| 700 | 15.8492 | 33.7 | 34.9 | 33.8 | 23.247 |
| 800 | 15.9047 | 33.7 | 35.1 | 34.1 | 23.706 |
| 900 | 15.9606 | 33.7 | 35.2 | 34.3 | 24.050 |
| 1000 | 16.0169 | 33.7 | 35.2 | 34.5 | 24.317 |

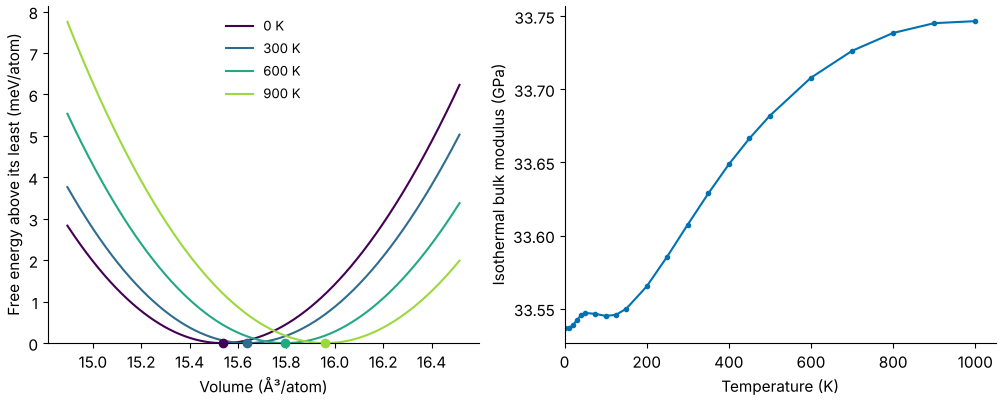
The fitted quasi-harmonic free energy of S3 against volume, each curve measured from its own lowest value, with a dot on each minimum that lies inside the range (left). The bulk modulus is the curvature at the minimum (right).

#### Error bars

The first-order calculation was repeated with a supercell of 1150 atoms, a mesh of 6×6×4 and strains of ±1.0%. Its lowest mode is 0.24 THz. At 300 K the two runs give the following.

| Run | α along a (10⁻⁶/K) | along b | along c | α volume | γ = αBV/Cv | Static B (GPa) | Cp (J/(K mol of atoms)) | Entropy (J/(K mol of atoms)) |
| --- | --- | --- | --- | --- | --- | --- | --- | --- |
| Main | 14.96 | 9.15 | −3.40 | 30.10 | 0.52 | 33.94 | 18.25 | 22.46 |
| Repeated | 14.82 | 9.50 | −2.87 | 30.47 | 0.53 | 33.92 | 18.25 | 22.47 |

The fit over volume was repeated without an outer volume.

| Fit | B (GPa) | α volume (10⁻⁶/K) |
| --- | --- | --- |
| All volumes | 33.61 | 31.60 |
| Without the smallest | 33.26 | 30.87 |
| Without the largest | 34.42 | 30.06 |

| Value | Source | Arithmetic | Change |
| --- | --- | --- | --- |
| Volume expansion, first order (10⁻⁶/K) | supercell, mesh and strain | 30.47 − 30.10 | 0.37 |
| Volume expansion, first order (10⁻⁶/K) | the two theories | 31.60 − 30.10 | 1.50 |
| Volume expansion, quasi-harmonic over volume (10⁻⁶/K) | the two theories | 30.10 − 31.60 | −1.50 |
| Volume expansion, quasi-harmonic over volume (10⁻⁶/K) | the fit's range | 30.06 − 31.60 | −1.54 |
| Grüneisen parameter, αBV/Cv | supercell, mesh and strain | 0.53 − 0.52 | 0.01 |
| Grüneisen parameter, αBV/Cv | the two theories | 1.50 × 0.0174, which is BV/Cv in 10⁶ K | 0.03 |
| Cp (J/(K mol of atoms)) | supercell, mesh and strain | 18.25 − 18.25 | 0.00 |
| Cp (J/(K mol of atoms)) | the expansion's bar | 2 × 1.54/40.50 × 0.11, which is Cp − Cv; 40.50 is the sum of the principal expansions without their signs | 0.01 |
| Vibrational entropy (J/(K mol of atoms)) | supercell, mesh and strain | 22.47 − 22.46 | 0.01 |
| Static bulk modulus (GPa) | supercell, mesh and strain | 33.92 − 33.94 | −0.02 |
| Bulk modulus, quasi-harmonic over volume (GPa) | the fit's range | 34.42 − 33.61 | 0.81 |

A value's bar is the root of the sum of the squares of its changes, and at least one in the last place that is printed.

### The polymorph's values

| At 300 K | Value | Error bar | The bar covers |
| --- | --- | --- | --- |
| Volume expansion, first order (10⁻⁶/K) | 30.1 | ±1.5 | supercell, mesh and strain; the two theories |
| Volume expansion, quasi-harmonic over volume (10⁻⁶/K) | 31.6 | ±2.1 | the two theories; the fit's range |
| Grüneisen parameter, αBV/Cv | 0.52 | ±0.03 | supercell, mesh and strain; the two theories |
| Cp (J/(K mol of atoms)) | 18.25 | ±0.01 | supercell, mesh and strain; the expansion's bar |
| Vibrational entropy (J/(K mol of atoms)) | 22.46 | ±0.01 | supercell, mesh and strain |
| Static bulk modulus (GPa) | 33.9 | ±0.1 | supercell, mesh and strain |
| Bulk modulus, quasi-harmonic over volume (GPa) | 33.6 | ±0.8 | the fit's range |
| Cp (J/(g K)) | 0.553 | ±0.001 | supercell, mesh and strain; the expansion's bar |
| Debye temperature of the hot limit, from the mean square frequency (K) | 950 | not calculated | nothing |

The linear expansion of S3 at 300 K, to first order and in 10⁻⁶/K, is:

| Run | Along a | Along b | Along c | Least principal value | Middle | Greatest |
| --- | --- | --- | --- | --- | --- | --- |
| Main | 15.0 | 9.2 | −3.4 | −5.2 | 14.7 | 20.6 |
| Repeated with other settings | 14.8 | 9.5 | −2.9 | −4.6 | 14.7 | 20.4 |

As a test, six supercells were drawn from the harmonic phonons' own distribution of displacements, with zero-point motion. This is the rms force that the harmonic constants miss in them, as a share of the whole, at the first of 100, 300 and 600 K where it passes 40%. The test's supercell is smaller than the phonons', and has harmonic constants of its own. A large share need not shift an element's mean frequency much.

| T (K) | All atoms of S3 | O | Cr | La |
| --- | --- | --- | --- | --- |
| 600 | 47% | 53% | 37% | 41% |

No bar covers anharmonicity beyond the quasi-harmonic level or the functional's error. In S3 47% of the rms force at 600 K isn't harmonic, so its values at that temperature and above are rough. No separate long-range electric term is added to the phonons, so the splitting of longitudinal from transverse optical modes is missing at Γ and rough near it. Values above room temperature assume that the phase survives.

The route over volume fits a parabola to the phonons' free energy and entropy. On the same volumes, other polynomials give:

| T (K) | Fit | Volume expansion (10⁻⁶/K) | Bulk modulus (GPa) |
| --- | --- | --- | --- |
| 300 | Parabola, as above | 31.6 | 33.6 |
| 300 | Cubic | 29.0 | 33.9 |
| 300 | Quartic | 29.0 | 33.9 |

So these quasi-harmonic values hang on the fit's order, which no bar covers. The higher orders also follow the noise more, so they don't replace the parabola's.

Further known sources of error: the form of the fit or interpolation.

## Thermal conductivity of the lattice of polymorph S3

The phonons here are calculated in the learned interatomic potential that was used for the structure search.

Phonons carry heat in two ways. Each mode travels as a particle until it is scattered, which gives κ = Σ c·v·v·τ/V from its heat capacity c, group velocity v and lifetime τ. Where branches lie closer together than their widths, heat also passes between them like a wave. That second part, the coherence, comes from the terms of the Green–Kubo formula that join two different branches at one wave vector, each weighted by a Lorentzian of their difference in frequency with the sum of their widths. It is negligible in simple crystals, but its share grows with temperature, and it can dominate in large or soft cells. Both need the modes' widths, and so the cubic part of the energy.

### Polymorph S3

The structure (50 atoms in the primitive cell) is at rest in the potential, and its harmonic constants come from a supercell of 3000 atoms.

#### How anharmonic it is

Six supercells were drawn at each temperature from the harmonic phonons' own distribution of displacements, with zero-point motion and without modes under 0.3 THz. The measure is the rms of the force that the harmonic constants miss, over the rms of the whole force. The test's supercell is smaller than the phonons', and has harmonic constants of its own. Perturbation theory is taken here to be rough where that passes 0.4.

| T (K) | All atoms | O | Cr | La |
| --- | --- | --- | --- | --- |
| 100 | 0.186 | 0.196 | 0.175 | 0.208 |
| 300 | 0.306 | 0.347 | 0.257 | 0.297 |
| 600 | 0.468 | 0.532 | 0.374 | 0.414 |

#### Third-order force constants

Each atom of the primitive cell was moved by ±0.03 Å along each axis, together with each atom within 5.52 Å of it, in a supercell of 150 atoms. That took 84,384 supercells. From the force F on a third atom, Φ = −[F(+,+) − F(+,−) − F(−,+) + F(−,−)]/(4h²), where h is the step. The constants were kept for the 56,426 ordered sets of three atoms, the first in the primitive cell, that all lie within that range of one another. They should not depend on the order of the three, and averaging over the orders changed them by 0.22%. They should also sum to zero over any one atom, since moving the whole crystal costs nothing. The cut-off breaks that rule slightly, and restoring it changed them by 0.69%.

#### Widths

A mode decays into two others, or merges with one, at a rate given by the golden rule, and its width is that rate over 2π. The sum runs over a mesh of 100 wave vectors, of which 51 are distinct, with tetrahedra for the conservation of energy. Natural isotopes add a width that doesn't depend on temperature. Widths here are full widths in THz, and a lifetime is τ = 1/(2π × width). These are the optical modes at Γ. The rule fails for a mode that is wider than its frequency, and overstates the isotopes' width in a flat branch. No separate long-range electric term is added to the phonons, so the splitting of longitudinal from transverse optical modes is missing at Γ and rough near it.

| Mode | THz | Width at 100 K | 300 K | 600 K | From isotopes | Lifetime at 300 K (ps) |
| --- | --- | --- | --- | --- | --- | --- |
| 4 | 1.04 | 0.0466 | 0.1589 | 0.3225 | 0.0000 | 1.00 |
| 5 | 1.31 | 0.0326 | 0.1122 | 0.2282 | 0.0000 | 1.42 |
| 6 | 1.39 | 0.0390 | 0.1361 | 0.2768 | 0.0000 | 1.17 |
| 7 | 1.60 | 0.0304 | 0.1052 | 0.2138 | 0.0000 | 1.51 |
| 8 | 1.68 | 0.0387 | 0.1324 | 0.2685 | 0.0000 | 1.20 |
| 9 | 1.79 | 0.0545 | 0.1856 | 0.3765 | 0.0000 | 0.857 |
| 10 | 2.00 | 0.0404 | 0.1396 | 0.2838 | 0.0001 | 1.14 |
| 11 | 2.02 | 0.0504 | 0.1699 | 0.3442 | 0.0001 | 0.937 |
| 12 | 2.10 | 0.0450 | 0.1523 | 0.3087 | 0.0001 | 1.04 |
| 13 | 2.27 | 0.0429 | 0.1470 | 0.2987 | 0.0000 | 1.08 |
| 14 | 2.38 | 0.0368 | 0.1291 | 0.2642 | 0.0001 | 1.23 |
| 15 | 2.40 | 0.0474 | 0.1580 | 0.3201 | 0.0001 | 1.01 |
| 16 | 2.46 | 0.0429 | 0.1479 | 0.3009 | 0.0001 | 1.08 |
| 17 | 2.61 | 0.0463 | 0.1601 | 0.3254 | 0.0001 | 0.994 |
| 18 | 2.68 | 0.0539 | 0.1810 | 0.3671 | 0.0001 | 0.879 |
| 19 | 2.71 | 0.0567 | 0.1875 | 0.3797 | 0.0001 | 0.848 |
| 20 | 2.86 | 0.0462 | 0.1563 | 0.3172 | 0.0000 | 1.02 |
| 21 | 2.97 | 0.0560 | 0.1883 | 0.3819 | 0.0000 | 0.845 |
| 22 | 2.98 | 0.0694 | 0.2328 | 0.4722 | 0.0001 | 0.684 |
| 23 | 3.00 | 0.0539 | 0.1829 | 0.3716 | 0.0001 | 0.870 |
| 24 | 3.08 | 0.0644 | 0.2106 | 0.4262 | 0.0001 | 0.755 |
| 25 | 3.13 | 0.0406 | 0.1386 | 0.2820 | 0.0001 | 1.15 |
| 26 | 3.22 | 0.0628 | 0.2053 | 0.4154 | 0.0001 | 0.775 |
| 27 | 3.31 | 0.0501 | 0.1661 | 0.3368 | 0.0001 | 0.957 |
| 28 | 3.36 | 0.0543 | 0.1792 | 0.3632 | 0.0001 | 0.887 |
| 29 | 3.42 | 0.0561 | 0.1801 | 0.3638 | 0.0002 | 0.883 |
| 30 | 3.47 | 0.0714 | 0.2328 | 0.4712 | 0.0001 | 0.684 |
| 31 | 3.52 | 0.0709 | 0.2360 | 0.4788 | 0.0001 | 0.674 |
| 32 | 3.61 | 0.0679 | 0.2266 | 0.4596 | 0.0002 | 0.702 |
| 33 | 3.66 | 0.0823 | 0.2690 | 0.5444 | 0.0001 | 0.591 |
| 34 | 3.73 | 0.0769 | 0.2471 | 0.4994 | 0.0001 | 0.644 |
| 35 | 3.79 | 0.0755 | 0.2429 | 0.4906 | 0.0003 | 0.654 |
| 36 | 3.91 | 0.0826 | 0.2618 | 0.5279 | 0.0002 | 0.608 |
| 37 | 4.01 | 0.0727 | 0.2321 | 0.4692 | 0.0003 | 0.685 |
| 38 | 4.11 | 0.0688 | 0.2133 | 0.4294 | 0.0003 | 0.745 |
| 39 | 4.17 | 0.0816 | 0.2729 | 0.5542 | 0.0002 | 0.583 |
| 40 | 4.29 | 0.0807 | 0.2592 | 0.5243 | 0.0001 | 0.614 |
| 41 | 4.33 | 0.1141 | 0.3566 | 0.7187 | 0.0001 | 0.446 |
| 42 | 4.46 | 0.0915 | 0.2861 | 0.5771 | 0.0002 | 0.556 |
| 43 | 4.50 | 0.0970 | 0.2988 | 0.6020 | 0.0001 | 0.532 |
| 44 | 4.65 | 0.1143 | 0.3510 | 0.7065 | 0.0003 | 0.453 |
| 45 | 4.73 | 0.0956 | 0.2939 | 0.5916 | 0.0003 | 0.541 |
| 46 | 4.84 | 0.1089 | 0.3271 | 0.6567 | 0.0001 | 0.486 |
| 47 | 4.86 | 0.1173 | 0.3546 | 0.7133 | 0.0001 | 0.449 |
| 48 | 4.90 | 0.0991 | 0.2974 | 0.5965 | 0.0002 | 0.535 |
| 49 | 5.02 | 0.1219 | 0.3664 | 0.7364 | 0.0002 | 0.434 |
| 50 | 5.05 | 0.1270 | 0.3760 | 0.7536 | 0.0003 | 0.423 |
| 51 | 5.22 | 0.1472 | 0.4366 | 0.8756 | 0.0002 | 0.364 |
| 52 | 5.27 | 0.1227 | 0.3669 | 0.7368 | 0.0004 | 0.433 |
| 53 | 5.42 | 0.1051 | 0.3159 | 0.6350 | 0.0001 | 0.504 |
| 54 | 5.59 | 0.1618 | 0.4772 | 0.9567 | 0.0001 | 0.333 |
| 55 | 5.75 | 0.1424 | 0.4244 | 0.8525 | 0.0005 | 0.375 |
| 56 | 5.81 | 0.1406 | 0.4229 | 0.8516 | 0.0001 | 0.376 |
| 57 | 6.25 | 0.0845 | 0.2655 | 0.5382 | 0.0000 | 0.599 |
| 58 | 6.67 | 0.0828 | 0.2856 | 0.5911 | 0.0008 | 0.556 |
| 59 | 6.78 | 0.1127 | 0.3222 | 0.6451 | 0.0001 | 0.494 |
| 60 | 6.87 | 0.1017 | 0.2846 | 0.5675 | 0.0011 | 0.557 |
| 61 | 7.02 | 0.1017 | 0.2922 | 0.5849 | 0.0013 | 0.542 |
| 62 | 7.11 | 0.1010 | 0.2852 | 0.5694 | 0.0014 | 0.555 |
| 63 | 7.16 | 0.0799 | 0.2284 | 0.4569 | 0.0011 | 0.693 |
| 64 | 7.23 | 0.0916 | 0.2619 | 0.5245 | 0.0007 | 0.606 |
| 65 | 7.33 | 0.1017 | 0.3035 | 0.6111 | 0.0014 | 0.522 |
| 66 | 7.38 | 0.1099 | 0.3105 | 0.6200 | 0.0006 | 0.512 |
| 67 | 7.46 | 0.1083 | 0.3172 | 0.6373 | 0.0020 | 0.499 |
| 68 | 7.61 | 0.0999 | 0.2868 | 0.5753 | 0.0007 | 0.553 |
| 69 | 7.78 | 0.1009 | 0.2906 | 0.5827 | 0.0011 | 0.545 |
| 70 | 8.07 | 0.0953 | 0.2762 | 0.5540 | 0.0004 | 0.575 |
| 71 | 8.13 | 0.1283 | 0.3550 | 0.7072 | 0.0040 | 0.443 |
| 72 | 8.35 | 0.1165 | 0.3340 | 0.6695 | 0.0005 | 0.476 |
| 73 | 9.68 | 0.0565 | 0.1560 | 0.3110 | 0.0101 | 0.958 |
| 74 | 9.72 | 0.0832 | 0.2209 | 0.4374 | 0.0040 | 0.708 |
| 75 | 9.83 | 0.0584 | 0.1551 | 0.3070 | 0.0000 | 1.03 |
| 76 | 9.89 | 0.0679 | 0.1760 | 0.3472 | 0.0123 | 0.845 |
| 77 | 9.97 | 0.0569 | 0.1508 | 0.2993 | 0.0172 | 0.948 |
| 78 | 10.32 | 0.0516 | 0.1283 | 0.2516 | 0.0174 | 1.09 |
| 79 | 10.43 | 0.0506 | 0.1297 | 0.2561 | 0.0060 | 1.17 |
| 80 | 10.54 | 0.0481 | 0.1223 | 0.2413 | 0.0003 | 1.30 |
| 81 | 10.60 | 0.0539 | 0.1403 | 0.2780 | 0.0034 | 1.11 |
| 82 | 10.61 | 0.0407 | 0.1038 | 0.2057 | 0.0002 | 1.53 |
| 83 | 10.65 | 0.0524 | 0.1337 | 0.2667 | 0.0039 | 1.16 |
| 84 | 10.71 | 0.0360 | 0.0907 | 0.1813 | 0.0000 | 1.75 |
| 85 | 10.78 | 0.0410 | 0.1041 | 0.2054 | 0.0049 | 1.46 |
| 86 | 10.82 | 0.0421 | 0.1081 | 0.2131 | 0.0024 | 1.44 |
| 87 | 10.86 | 0.0413 | 0.1035 | 0.2050 | 0.0037 | 1.48 |
| 88 | 10.89 | 0.0439 | 0.1117 | 0.2211 | 0.0005 | 1.42 |
| 89 | 10.95 | 0.0478 | 0.1189 | 0.2348 | 0.0046 | 1.29 |
| 90 | 11.00 | 0.0431 | 0.1030 | 0.2026 | 0.0032 | 1.50 |
| 91 | 11.01 | 0.0488 | 0.1257 | 0.2483 | 0.0029 | 1.24 |
| 92 | 11.05 | 0.0398 | 0.0962 | 0.1895 | 0.0024 | 1.61 |
| 93 | 11.10 | 0.0408 | 0.0989 | 0.1946 | 0.0012 | 1.59 |
| 94 | 11.19 | 0.0387 | 0.0932 | 0.1844 | 0.0007 | 1.70 |
| 95 | 11.22 | 0.0406 | 0.0963 | 0.1897 | 0.0062 | 1.55 |
| 96 | 11.28 | 0.0485 | 0.1109 | 0.2160 | 0.0053 | 1.37 |
| 97 | 11.31 | 0.0491 | 0.1170 | 0.2297 | 0.0073 | 1.28 |
| 98 | 11.36 | 0.0439 | 0.1037 | 0.2039 | 0.0045 | 1.47 |
| 99 | 11.39 | 0.0499 | 0.1177 | 0.2312 | 0.0020 | 1.33 |
| 100 | 11.49 | 0.0596 | 0.1410 | 0.2755 | 0.0029 | 1.11 |
| 101 | 11.53 | 0.0549 | 0.1283 | 0.2504 | 0.0035 | 1.21 |
| 102 | 11.60 | 0.0475 | 0.1133 | 0.2226 | 0.0091 | 1.30 |
| 103 | 11.66 | 0.0518 | 0.1215 | 0.2367 | 0.0048 | 1.26 |
| 104 | 11.69 | 0.0576 | 0.1342 | 0.2619 | 0.0043 | 1.15 |
| 105 | 11.75 | 0.0689 | 0.1653 | 0.3228 | 0.0074 | 0.922 |
| 106 | 11.79 | 0.0636 | 0.1598 | 0.3267 | 0.0032 | 0.977 |
| 107 | 11.93 | 0.0832 | 0.1982 | 0.3869 | 0.0086 | 0.770 |
| 108 | 12.94 | 0.0590 | 0.1455 | 0.2940 | 0.0010 | 1.09 |
| 109 | 13.24 | 0.0575 | 0.1229 | 0.2356 | 0.0139 | 1.16 |
| 110 | 13.52 | 0.1321 | 0.2730 | 0.5223 | 0.0128 | 0.557 |
| 111 | 15.98 | 0.0830 | 0.1783 | 0.3518 | 0.0102 | 0.844 |
| 112 | 16.25 | 0.0615 | 0.1390 | 0.2824 | 0.3525 | 0.324 |
| 113 | 17.23 | 0.0319 | 0.1089 | 0.2539 | the rule fails | none |
| 114 | 19.16 | 0.0333 | 0.0987 | 0.2054 | 0.0000 | 1.61 |
| 115 | 21.43 | 0.0602 | 0.1227 | 0.2337 | 0.0583 | 0.879 |
| 116 | 23.08 | 0.0638 | 0.1471 | 0.2916 | 0.0363 | 0.868 |
| 117 | 23.43 | 0.0735 | 0.1797 | 0.3604 | 0.0084 | 0.846 |
| 118 | 23.71 | 0.0693 | 0.1707 | 0.3397 | 0.0228 | 0.823 |
| 119 | 24.06 | 0.0805 | 0.1669 | 0.3194 | 0.0049 | 0.926 |
| 120 | 24.58 | 0.0537 | 0.1386 | 0.2780 | 0.0053 | 1.11 |
| 121 | 24.79 | 0.0456 | 0.1108 | 0.2151 | 0.0221 | 1.20 |
| 122 | 25.44 | 0.0367 | 0.0970 | 0.1914 | 0.0791 | 0.904 |
| 123 | 27.08 | 0.0214 | 0.0549 | 0.1078 | 0.0132 | 2.34 |
| 124 | 27.17 | 0.0255 | 0.0615 | 0.1198 | 0.1241 | 0.857 |
| 125 | 27.32 | 0.0455 | 0.0911 | 0.1702 | 0.0000 | 1.75 |
| 126 | 27.51 | 0.0582 | 0.1087 | 0.1995 | 0.0205 | 1.23 |
| 127 | 27.75 | 0.0577 | 0.0976 | 0.1739 | 0.0416 | 1.14 |
| 128 | 27.86 | 0.1523 | 0.2232 | 0.3796 | 0.1413 | 0.437 |
| 129 | 27.88 | 0.0601 | 0.1050 | 0.1890 | 0.0007 | 1.50 |
| 130 | 28.04 | 0.0227 | 0.0529 | 0.1019 | 0.0280 | 1.97 |
| 131 | 28.08 | 0.0210 | 0.0489 | 0.0939 | 0.0436 | 1.72 |
| 132 | 28.11 | 0.0146 | 0.0346 | 0.0670 | 0.0259 | 2.63 |
| 133 | 28.21 | 0.0202 | 0.0440 | 0.0833 | 0.0360 | 1.99 |
| 134 | 28.26 | 0.0200 | 0.0439 | 0.0838 | 0.0342 | 2.04 |
| 135 | 28.41 | 0.0185 | 0.0445 | 0.0862 | 0.0413 | 1.85 |
| 136 | 28.49 | 0.0206 | 0.0433 | 0.0815 | 0.0254 | 2.32 |
| 137 | 28.60 | 0.0325 | 0.0588 | 0.1065 | 0.0221 | 1.97 |
| 138 | 28.65 | 0.0184 | 0.0433 | 0.0833 | 0.0338 | 2.06 |
| 139 | 28.69 | 0.0256 | 0.0586 | 0.1122 | 0.0148 | 2.17 |
| 140 | 28.78 | 0.0230 | 0.0470 | 0.0878 | 0.0098 | 2.80 |
| 141 | 28.85 | 0.0209 | 0.0451 | 0.0852 | 0.0229 | 2.34 |
| 142 | 28.92 | 0.0184 | 0.0476 | 0.0933 | 0.0911 | 1.15 |
| 143 | 29.04 | 0.0250 | 0.0590 | 0.1129 | 0.0279 | 1.83 |
| 144 | 29.08 | 0.0230 | 0.0573 | 0.1116 | 0.0128 | 2.27 |
| 145 | 29.21 | 0.0226 | 0.0590 | 0.1153 | 0.0000 | 2.70 |
| 146 | 30.24 | 0.0589 | 0.1275 | 0.2376 | 0.0105 | 1.15 |
| 147 | 30.38 | 0.0321 | 0.0603 | 0.1085 | 0.0532 | 1.40 |
| 148 | 30.39 | 0.0149 | 0.0281 | 0.0507 | 0.0241 | 3.05 |
| 149 | 30.54 | 0.0416 | 0.0881 | 0.1631 | 0.0008 | 1.79 |
| 150 | 30.66 | 0.0539 | 0.1098 | 0.2014 | 0.0108 | 1.32 |

Over the whole mesh at 300 K, with the branches numbered by frequency and the means weighted by heat capacity:

| Branch | Mean THz | Heat capacity (kJ/(m³ K)) | Mean speed (km/s) | Mean width (THz) | Particle conductivity (mW/(m K)) |
| --- | --- | --- | --- | --- | --- |
| 1 | 0.86 | 17.7 | 1.000 | 0.0927 | 43.3 |
| 2 | 1.03 | 17.7 | 1.185 | 0.0719 | 61.4 |
| 3 | 1.19 | 17.7 | 0.958 | 0.0874 | 26.2 |
| 4 | 1.32 | 17.8 | 0.733 | 0.0993 | 7.1 |
| 5 | 1.44 | 17.8 | 0.612 | 0.0964 | 4.7 |
| 6 | 1.54 | 17.8 | 0.535 | 0.1006 | 3.6 |
| 7 | 1.65 | 17.8 | 0.538 | 0.1026 | 3.8 |
| 8 | 1.76 | 17.8 | 0.515 | 0.1137 | 2.8 |
| 9 | 1.85 | 17.8 | 0.424 | 0.1369 | 1.6 |
| 10 | 1.93 | 17.7 | 0.498 | 0.1289 | 2.3 |
| 11 | 2.01 | 17.7 | 0.473 | 0.1312 | 2.0 |
| 12 | 2.11 | 17.7 | 0.484 | 0.1430 | 2.1 |
| 13 | 2.19 | 17.7 | 0.436 | 0.1471 | 1.5 |
| 14 | 2.27 | 17.7 | 0.474 | 0.1538 | 1.7 |
| 15 | 2.36 | 17.7 | 0.456 | 0.1566 | 1.5 |
| 16 | 2.43 | 17.7 | 0.462 | 0.1638 | 1.4 |
| 17 | 2.52 | 17.6 | 0.445 | 0.1704 | 1.3 |
| 18 | 2.60 | 17.6 | 0.450 | 0.1765 | 1.4 |
| 19 | 2.68 | 17.6 | 0.435 | 0.1727 | 1.3 |
| 20 | 2.76 | 17.6 | 0.351 | 0.1783 | 0.8 |
| 21 | 2.82 | 17.6 | 0.391 | 0.1806 | 1.0 |
| 22 | 2.90 | 17.6 | 0.410 | 0.1765 | 1.1 |
| 23 | 2.99 | 17.6 | 0.407 | 0.1781 | 1.1 |
| 24 | 3.08 | 17.5 | 0.354 | 0.1912 | 0.7 |
| 25 | 3.15 | 17.5 | 0.324 | 0.1951 | 0.6 |
| 26 | 3.22 | 17.5 | 0.309 | 0.1981 | 0.5 |
| 27 | 3.29 | 17.5 | 0.355 | 0.2010 | 0.7 |
| 28 | 3.36 | 17.5 | 0.333 | 0.2044 | 0.6 |
| 29 | 3.42 | 17.4 | 0.298 | 0.2126 | 0.5 |
| 30 | 3.50 | 17.4 | 0.325 | 0.2174 | 0.5 |
| 31 | 3.57 | 17.4 | 0.285 | 0.2323 | 0.4 |
| 32 | 3.64 | 17.4 | 0.333 | 0.2377 | 0.5 |
| 33 | 3.71 | 17.4 | 0.304 | 0.2343 | 0.5 |
| 34 | 3.78 | 17.4 | 0.261 | 0.2432 | 0.3 |
| 35 | 3.85 | 17.3 | 0.329 | 0.2402 | 0.5 |
| 36 | 3.93 | 17.3 | 0.330 | 0.2494 | 0.5 |
| 37 | 4.02 | 17.3 | 0.325 | 0.2556 | 0.5 |
| 38 | 4.11 | 17.3 | 0.362 | 0.2550 | 0.5 |
| 39 | 4.18 | 17.2 | 0.331 | 0.2630 | 0.5 |
| 40 | 4.28 | 17.2 | 0.408 | 0.2775 | 0.7 |
| 41 | 4.37 | 17.2 | 0.389 | 0.2982 | 0.6 |
| 42 | 4.45 | 17.2 | 0.335 | 0.3018 | 0.4 |
| 43 | 4.55 | 17.1 | 0.356 | 0.3087 | 0.5 |
| 44 | 4.63 | 17.1 | 0.323 | 0.3040 | 0.4 |
| 45 | 4.71 | 17.1 | 0.303 | 0.3218 | 0.3 |
| 46 | 4.79 | 17.0 | 0.339 | 0.3189 | 0.4 |
| 47 | 4.90 | 17.0 | 0.373 | 0.3428 | 0.5 |
| 48 | 4.98 | 17.0 | 0.411 | 0.3355 | 0.5 |
| 49 | 5.08 | 16.9 | 0.343 | 0.3410 | 0.5 |
| 50 | 5.17 | 16.9 | 0.412 | 0.3518 | 0.6 |
| 51 | 5.28 | 16.9 | 0.398 | 0.3607 | 0.5 |
| 52 | 5.37 | 16.8 | 0.371 | 0.3879 | 0.4 |
| 53 | 5.50 | 16.8 | 0.469 | 0.3859 | 0.6 |
| 54 | 5.64 | 16.7 | 0.371 | 0.4210 | 0.4 |
| 55 | 5.81 | 16.7 | 0.647 | 0.4249 | 1.1 |
| 56 | 6.00 | 16.6 | 0.687 | 0.4291 | 1.1 |
| 57 | 6.32 | 16.4 | 0.296 | 0.2739 | 0.4 |
| 58 | 6.72 | 16.3 | 0.236 | 0.2882 | 0.2 |
| 59 | 6.83 | 16.2 | 0.219 | 0.2942 | 0.2 |
| 60 | 6.90 | 16.2 | 0.294 | 0.3000 | 0.3 |
| 61 | 7.03 | 16.1 | 0.207 | 0.2865 | 0.2 |
| 62 | 7.10 | 16.1 | 0.242 | 0.2761 | 0.2 |
| 63 | 7.18 | 16.0 | 0.279 | 0.2714 | 0.3 |
| 64 | 7.29 | 16.0 | 0.302 | 0.2790 | 0.3 |
| 65 | 7.36 | 16.0 | 0.309 | 0.2941 | 0.4 |
| 66 | 7.46 | 15.9 | 0.286 | 0.2953 | 0.3 |
| 67 | 7.54 | 15.9 | 0.301 | 0.2830 | 0.4 |
| 68 | 7.66 | 15.8 | 0.348 | 0.2868 | 0.5 |
| 69 | 7.83 | 15.7 | 0.353 | 0.3065 | 0.4 |
| 70 | 8.01 | 15.6 | 0.219 | 0.3014 | 0.1 |
| 71 | 8.14 | 15.6 | 0.229 | 0.3258 | 0.2 |
| 72 | 8.26 | 15.5 | 0.280 | 0.3305 | 0.2 |
| 73 | 9.66 | 14.7 | 0.123 | 0.1821 | 0.1 |
| 74 | 9.73 | 14.7 | 0.124 | 0.1969 | 0.1 |
| 75 | 9.81 | 14.6 | 0.059 | 0.1724 | 0.0 |
| 76 | 9.88 | 14.6 | 0.083 | 0.2159 | 0.0 |
| 77 | 9.98 | 14.5 | 0.052 | 0.1816 | 0.0 |
| 78 | 10.32 | 14.3 | 0.095 | 0.1490 | 0.1 |
| 79 | 10.43 | 14.3 | 0.116 | 0.1357 | 0.1 |
| 80 | 10.50 | 14.2 | 0.153 | 0.1284 | 0.2 |
| 81 | 10.58 | 14.2 | 0.142 | 0.1299 | 0.1 |
| 82 | 10.63 | 14.1 | 0.084 | 0.1281 | 0.1 |
| 83 | 10.67 | 14.1 | 0.125 | 0.1229 | 0.1 |
| 84 | 10.75 | 14.1 | 0.129 | 0.1126 | 0.1 |
| 85 | 10.79 | 14.0 | 0.122 | 0.1114 | 0.1 |
| 86 | 10.83 | 14.0 | 0.145 | 0.1128 | 0.2 |
| 87 | 10.86 | 14.0 | 0.154 | 0.1117 | 0.2 |
| 88 | 10.91 | 14.0 | 0.148 | 0.1105 | 0.2 |
| 89 | 10.95 | 13.9 | 0.146 | 0.1143 | 0.2 |
| 90 | 11.00 | 13.9 | 0.146 | 0.1041 | 0.2 |
| 91 | 11.04 | 13.9 | 0.150 | 0.1029 | 0.2 |
| 92 | 11.08 | 13.9 | 0.148 | 0.1000 | 0.2 |
| 93 | 11.13 | 13.8 | 0.133 | 0.1022 | 0.2 |
| 94 | 11.18 | 13.8 | 0.113 | 0.0993 | 0.1 |
| 95 | 11.23 | 13.8 | 0.137 | 0.0990 | 0.2 |
| 96 | 11.27 | 13.7 | 0.134 | 0.1098 | 0.1 |
| 97 | 11.31 | 13.7 | 0.121 | 0.1163 | 0.1 |
| 98 | 11.36 | 13.7 | 0.146 | 0.1128 | 0.2 |
| 99 | 11.42 | 13.6 | 0.148 | 0.1125 | 0.2 |
| 100 | 11.47 | 13.6 | 0.165 | 0.1291 | 0.2 |
| 101 | 11.53 | 13.6 | 0.178 | 0.1273 | 0.2 |
| 102 | 11.59 | 13.5 | 0.144 | 0.1278 | 0.1 |
| 103 | 11.64 | 13.5 | 0.178 | 0.1353 | 0.2 |
| 104 | 11.69 | 13.5 | 0.180 | 0.1548 | 0.2 |
| 105 | 11.76 | 13.4 | 0.202 | 0.1724 | 0.2 |
| 106 | 11.85 | 13.4 | 0.254 | 0.1768 | 0.3 |
| 107 | 11.94 | 13.3 | 0.154 | 0.1828 | 0.1 |
| 108 | 12.99 | 12.6 | 0.169 | 0.1699 | 0.2 |
| 109 | 13.27 | 12.5 | 0.216 | 0.1540 | 0.2 |
| 110 | 13.49 | 12.3 | 0.250 | 0.2968 | 0.2 |
| 111 | 16.00 | 10.6 | 0.054 | 0.4789 | 0.0 |
| 112 | 16.26 | 10.5 | 0.078 | 0.3787 | 0.0 |
| 113 | 17.23 | 9.8 | 0.040 | the rule fails | 0.0 |
| 114 | 19.17 | 8.6 | 0.032 | 0.7465 | 0.0 |
| 115 | 21.49 | 7.3 | 0.491 | 0.2347 | 0.5 |
| 116 | 22.99 | 6.4 | 0.706 | 0.1862 | 1.2 |
| 117 | 23.56 | 6.1 | 0.706 | 0.1968 | 1.1 |
| 118 | 23.81 | 6.0 | 1.131 | 0.1829 | 3.7 |
| 119 | 24.22 | 5.8 | 1.103 | 0.2075 | 4.4 |
| 120 | 24.70 | 5.6 | 0.795 | 0.1364 | 2.0 |
| 121 | 25.19 | 5.4 | 1.138 | 0.1563 | 3.4 |
| 122 | 25.56 | 5.2 | 0.876 | 0.1671 | 2.0 |
| 123 | 27.14 | 4.5 | 0.201 | 0.1709 | 0.1 |
| 124 | 27.22 | 4.5 | 0.219 | 0.1929 | 0.1 |
| 125 | 27.39 | 4.4 | 0.321 | 0.1222 | 0.4 |
| 126 | 27.57 | 4.3 | 0.217 | 0.2312 | 0.2 |
| 127 | 27.78 | 4.2 | 0.116 | 0.2499 | 0.0 |
| 128 | 27.86 | 4.2 | 0.107 | 0.2508 | 0.0 |
| 129 | 27.95 | 4.2 | 0.227 | 0.1089 | 0.1 |
| 130 | 28.05 | 4.1 | 0.197 | 0.0923 | 0.1 |
| 131 | 28.12 | 4.1 | 0.232 | 0.0822 | 0.2 |
| 132 | 28.19 | 4.1 | 0.228 | 0.0849 | 0.2 |
| 133 | 28.25 | 4.1 | 0.216 | 0.0890 | 0.2 |
| 134 | 28.33 | 4.0 | 0.222 | 0.0748 | 0.2 |
| 135 | 28.40 | 4.0 | 0.266 | 0.0771 | 0.2 |
| 136 | 28.49 | 4.0 | 0.309 | 0.0764 | 0.4 |
| 137 | 28.57 | 4.0 | 0.280 | 0.0792 | 0.3 |
| 138 | 28.65 | 3.9 | 0.276 | 0.0811 | 0.2 |
| 139 | 28.73 | 3.9 | 0.240 | 0.0790 | 0.2 |
| 140 | 28.81 | 3.9 | 0.243 | 0.0791 | 0.3 |
| 141 | 28.87 | 3.8 | 0.185 | 0.0992 | 0.1 |
| 142 | 28.93 | 3.8 | 0.159 | 0.0984 | 0.1 |
| 143 | 29.04 | 3.8 | 0.227 | 0.0845 | 0.2 |
| 144 | 29.14 | 3.7 | 0.187 | 0.1394 | 0.1 |
| 145 | 29.89 | 3.5 | 1.744 | 0.1058 | 9.3 |
| 146 | 30.25 | 3.4 | 0.373 | 0.1177 | 0.3 |
| 147 | 30.36 | 3.3 | 0.252 | 0.1798 | 0.1 |
| 148 | 30.46 | 3.3 | 0.222 | 0.1574 | 0.1 |
| 149 | 30.63 | 3.2 | 0.390 | 0.1178 | 0.4 |
| 150 | 30.98 | 3.1 | 0.919 | 0.1204 | 1.7 |

The heat capacity comes to 1.95 MJ/(m³ K), and the last column to 0.237 W/(m K). The mean mode moves at 0.33 km/s and has a width of 0.21 THz, against a mean spacing between branches of 31.24/150 = 0.21 THz. Weighted by the particle conductivity, the median speed is 1.91 km/s, the median lifetime 2.3 ps and the median mean free path 4.5 nm.

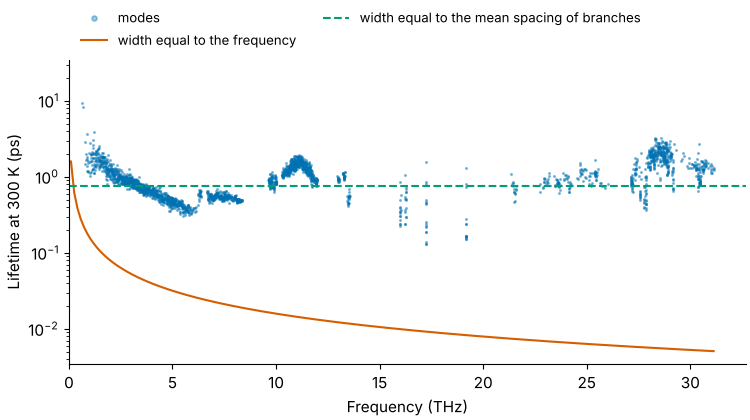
The lifetimes at 300 K of 2,500 modes of S3, picked at random from the mesh's distinct wave vectors. Modes below the dashed line overlap their neighbours, as do some above it where branches crowd. Below the solid line a mode would hardly oscillate, and none of those drawn lies there. The short lifetimes in flat branches from 17.2 THz up are probably artefacts of the rule for isotopes, which fails there.

#### The conductivity

Conductivities are in W/(m K). x, y and z are the Cartesian axes in which the conventional cell's unit vectors are a = (1.000, 0.000, 0.000), b = (0.078, 0.997, 0.000), c = (0.331, 0.333, 0.883).

| T (K) | xx | yy | zz | yz | xz | xy | Mean as particles | Mean between branches | Mean in total | Width ÷ frequency, capped at 100%, mean by heat capacity |
| --- | --- | --- | --- | --- | --- | --- | --- | --- | --- | --- |
| 50 | 1.458 | 1.583 | 1.792 | 0.218 | −0.149 | 0.079 | 1.544 | 0.067 | 1.611 | 0.8% |
| 100 | 0.783 | 0.827 | 0.893 | 0.086 | −0.060 | 0.008 | 0.637 | 0.198 | 0.834 | 1.8% |
| 150 | 0.666 | 0.692 | 0.719 | 0.059 | −0.041 | −0.015 | 0.413 | 0.279 | 0.692 | 2.5% |
| 200 | 0.633 | 0.653 | 0.659 | 0.047 | −0.033 | −0.026 | 0.317 | 0.331 | 0.648 | 3.1% |
| 300 | 0.631 | 0.647 | 0.628 | 0.034 | −0.027 | −0.035 | 0.237 | 0.399 | 0.636 | 4.2% |
| 400 | 0.643 | 0.659 | 0.627 | 0.026 | −0.025 | −0.036 | 0.198 | 0.444 | 0.643 | 5.2% |
| 500 | 0.652 | 0.668 | 0.628 | 0.021 | −0.023 | −0.037 | 0.172 | 0.477 | 0.649 | 6.3% |
| 600 | 0.657 | 0.673 | 0.629 | 0.018 | −0.022 | −0.037 | 0.152 | 0.502 | 0.653 | 7.3% |
| 750 | 0.662 | 0.678 | 0.631 | 0.014 | −0.019 | −0.038 | 0.128 | 0.529 | 0.657 | 8.9% |
| 900 | 0.666 | 0.682 | 0.634 | 0.012 | −0.017 | −0.038 | 0.110 | 0.550 | 0.661 | 10.5% |

At 300 K the principal values are 0.602, 0.604 and 0.701, and the terms between branches give 63% of the mean. From 300 to 600 K the mean goes as T to the power 0.04, where particles with a classical heat capacity would give −1. The value at 50 K hangs on few modes, and is the least sure.

With the heat capacity C, the mean conductivity gives the diffusivity κ/C, which sets how fast a change of temperature spreads, and the effusivity √(κC), which sets how much heat a surface takes up.

| T (K) | κ (W/(m K)) | C (MJ/(m³ K)) | Diffusivity (mm²/s) | Effusivity (W √s/(m² K)) |
| --- | --- | --- | --- | --- |
| 100 | 0.834 | 1.00 | 0.833 | 910 |
| 300 | 0.636 | 1.95 | 0.326 | 1110 |
| 600 | 0.653 | 2.40 | 0.272 | 1250 |

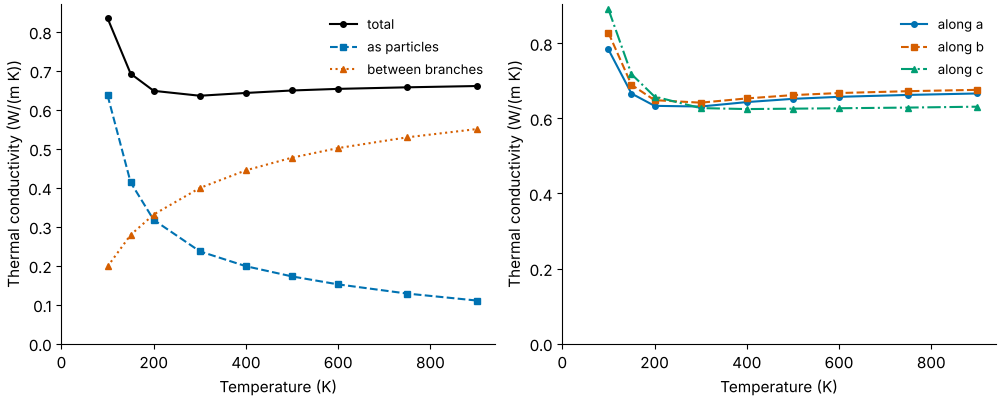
The lattice's thermal conductivity of S3, from the first run (on a mesh, with Lorentzian lines), as the mean over directions with its two parts (left), and in total along the conventional cell's axes (right).

#### Which phonons carry it

| Frequency (THz) | Particle conductivity at 300 K (mW/(m K)) |
| --- | --- |
| 0.00 to 1.56 | 144.5 |
| 1.56 to 3.12 | 31.2 |
| 3.12 to 4.68 | 10.1 |
| 4.68 to 6.25 | 6.7 |
| 6.25 to 7.81 | 3.7 |
| 7.81 to 9.37 | 0.8 |
| 9.37 to 10.93 | 1.6 |
| 10.93 to 12.49 | 3.4 |
| 12.49 to 14.05 | 0.6 |
| 14.05 to 15.61 | 0.0 |
| 15.61 to 17.18 | 0.0 |
| 17.18 to 18.74 | 0.0 |
| 18.74 to 20.30 | 0.0 |
| 20.30 to 21.86 | 0.5 |
| 21.86 to 23.42 | 1.2 |
| 23.42 to 24.98 | 11.7 |
| 24.98 to 26.55 | 4.8 |
| 26.55 to 28.11 | 1.2 |
| 28.11 to 29.67 | 4.6 |
| 29.67 to 31.23 | 9.9 |

| Mean free path up to (nm) | Share of the particle conductivity |
| --- | --- |
| 0.12 | 0.6% |
| 0.24 | 4.8% |
| 0.48 | 14.4% |
| 0.96 | 25.1% |
| 1.9 | 37.5% |
| 3.9 | 47.9% |
| 7.7 | 54.8% |
| 15 | 70.6% |
| 31 | 94.9% |

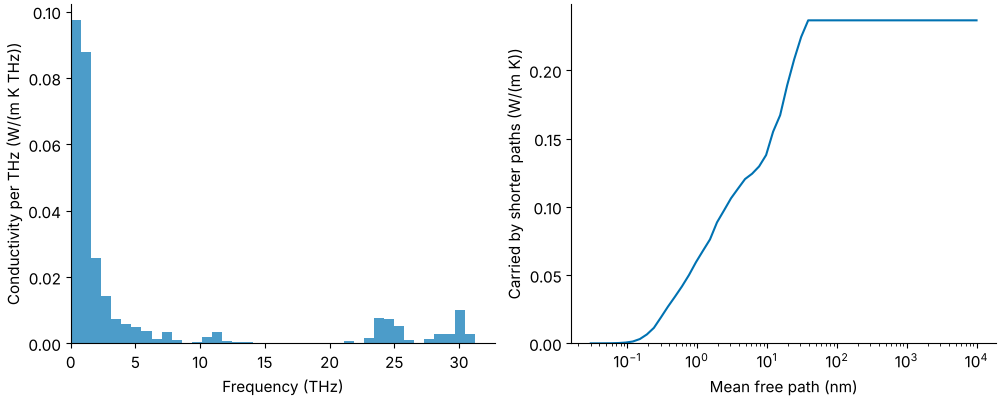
Which phonons of S3 carry the particle part of the conductivity at 300 K, by frequency (left) and accumulated over mean free path (right). Half of it comes from under 1.1 THz, and half from paths shorter than 4.5 nm.

Walls a distance L apart add a rate of about v/L to each mode. This is the mean conductivity with them, taking the terms between branches as unchanged, beside that of an isotopically pure crystal.

| T (K) | Large crystal | L = 10 nm | L = 30 nm | L = 100 nm | L = 1,000 nm | No isotopes |
| --- | --- | --- | --- | --- | --- | --- |
| 100 | 0.834 | 0.445 | 0.557 | 0.684 | 0.811 | 0.835 |
| 300 | 0.636 | 0.551 | 0.589 | 0.617 | 0.634 | 0.640 |
| 600 | 0.653 | 0.619 | 0.638 | 0.648 | 0.653 | 0.657 |

#### Convergence

At 300 K, as means over directions in W/(m K):

| Run | Wave vectors | Range of the constants (Å) | As particles | Between branches | Total |
| --- | --- | --- | --- | --- | --- |
| Main | 100 | 5.52 | 0.237 | 0.399 | 0.636 |
| Coarser mesh | 27 | 5.52 | 0.167 | 0.397 | 0.564 |
| Coarser mesh and shorter range | 27 | 4.53 | 0.147 | 0.404 | 0.550 |

The runs' differences give an error bar on the mean at 300 K. Where the finer mesh gives more, what a mesh misses is taken to go as its spacing.

| Source | Arithmetic | Change (W/(m K)) |
| --- | --- | --- |
| Mesh, carried on to an endless one | (0.636 − 0.564)/(∛(100/27) − 1) | 0.132 |
| Range of the constants | 0.550 − 0.564 | −0.014 |

The root of the sum of their squares is 0.133 W/(m K).

A finite mesh misses the longest sound waves, and relaxation times treat collisions that keep the crystal momentum as if they resisted the flow. Both tend to make the value too low, and leaving out four-phonon scattering and defects makes it too high.

### The polymorph's values

At 300 K the mean is 0.64 ± 0.13 W/(m K). That bar is the mean's alone, and covers the mesh and the range of the third-order constants, but those constants weren't tested against DFT for S3. It doesn't cover the harmonic supercell's size, four-phonon scattering, the shift of frequencies with temperature or defects, which may matter more.

At 300 K S3 conducts 0.632, 0.642 and 0.627 W/(m K) along its conventional axes a, b and c. Half of its particle part comes from mean free paths under 4.5 nm, and grains of 30 nm would bring the mean down to 0.589 W/(m K).

In S3 a coarser mesh changes the value at 300 K by −11%, so it isn't converged to better than that. In S3 47% of the rms force at 600 K isn't harmonic, so its values at that temperature and above are rough. No separate long-range electric term is added to the phonons, so the splitting of longitudinal from transverse optical modes is missing at Γ and rough near it. The values are for a perfect crystal, and assume that the phase survives at each temperature.





Further known sources of error: the Lorentzian lines, which overstate the terms between branches.

## Powder patterns and thermal motion of polymorph S3

DFT here is VASP in r²SCAN+rVV10.

The phonons here are calculated in the learned interatomic potential that was used for the structure search.

A powder pattern is how a laboratory would recognise the phase. The lines' places follow from the cell by Bragg's law, λ = 2d sin θ, and their strengths from the structure factor F = Σ f·exp(−2π² g·U·g)·exp(2πi g·r), summed over the atoms. Here g is the reciprocal vector of length 1/d, r an atom's place, U its tensor of mean square displacements, and f its scattering strength. For X-rays f starts at the atomic number and falls with sin θ/λ, and for neutrons it's a fixed length, which doesn't grow with the atomic number. Both come from standard tables for neutral, natural atoms. The wavelength is set to λ = 1.5406 Å (copper Kα₁) throughout.

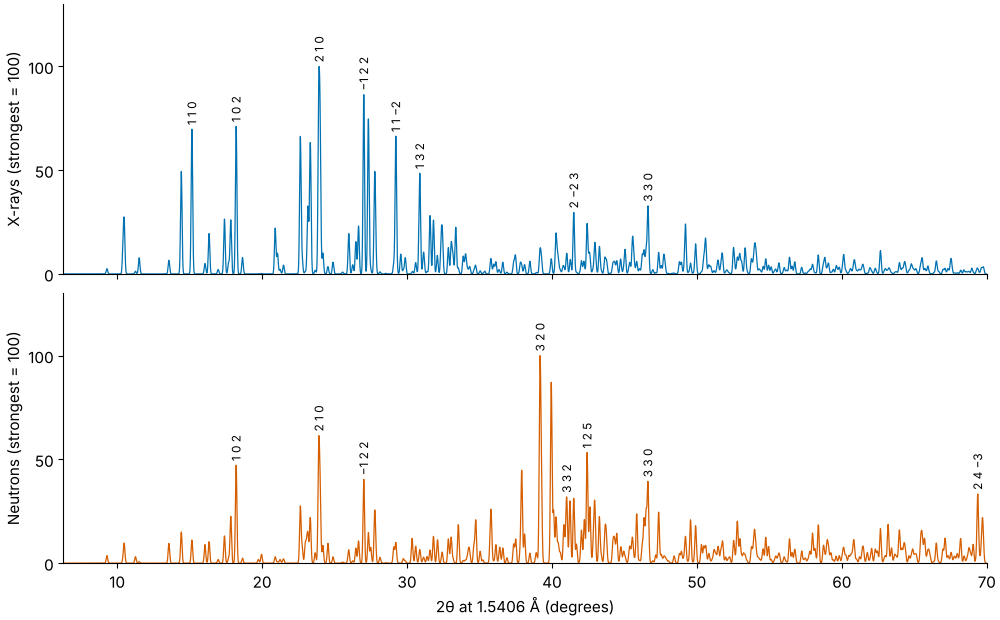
The calculated powder pattern of S3, for X-rays (top) and neutrons (bottom). Lines are given a full width of 0.12°, and some strong peaks are labelled, in the conventional cell of S3, by the reflection that adds the most at their top.

### Polymorph S3

DFT's static cell, in P1, has a = 8.941, b = 9.013 and c = 10.763 Å, with α = 68.6°, β = 70.8° and γ = 85.5°. The thermal strain comes from the learned potential's phonons in twelve strained cells. To first order it is the elastic compliance times Σ E·γ/V, where E is a mode's energy with its zero-point part, γ its Grüneisen tensor and V the volume. At 300 K that gives 0.57%, 0.39% and 0.01% along a, b and c. The cell then has a = 8.992, b = 9.048 and c = 10.764 Å, with α = 68.9°, β = 71.0° and γ = 85.8°, which is 1.3% larger in volume. The fractional coordinates are left as DFT's.

#### Thermal motion

An atom of mass m has U = Σ E·e·e*/(m·ω²), averaged over the mesh's wave vectors and summed over the branches, where E is a mode's energy with its zero-point part and e the atom's part of its eigenvector. These come from the learned potential's harmonic phonons, on a mesh of 8×8×6. A finite mesh misses a little of the longest waves' motion. At 300 K the distinct sites have the following, in Å², with B = 8π²U for the mean.

| Element and Wyckoff letter | x | y | z | Least U | Middle | Greatest | Mean U | B |
| --- | --- | --- | --- | --- | --- | --- | --- | --- |
| O a | 0.9027 | 0.5587 | 0.3125 | 0.0100 | 0.0196 | 0.0378 | 0.0225 | 1.78 |
| O a | 0.9850 | 0.3259 | 0.9842 | 0.0099 | 0.0193 | 0.0324 | 0.0206 | 1.62 |
| O a | 0.8359 | 0.0967 | 0.9113 | 0.0095 | 0.0134 | 0.0217 | 0.0149 | 1.17 |
| O a | 0.5846 | 0.5637 | 0.3609 | 0.0109 | 0.0173 | 0.0365 | 0.0216 | 1.70 |
| O a | 0.4445 | 0.7373 | 0.1637 | 0.0109 | 0.0327 | 0.0419 | 0.0285 | 2.25 |
| O a | 0.2477 | 0.0678 | 0.4237 | 0.0115 | 0.0186 | 0.0277 | 0.0193 | 1.52 |
| O a | 0.1787 | 0.4990 | 0.6102 | 0.0102 | 0.0336 | 0.0367 | 0.0269 | 2.12 |
| O a | 0.9030 | 0.0505 | 0.2477 | 0.0092 | 0.0186 | 0.0336 | 0.0204 | 1.61 |
| O a | 0.7739 | 0.4092 | 0.1993 | 0.0107 | 0.0238 | 0.0354 | 0.0233 | 1.84 |
| O a | 0.5580 | 0.0722 | 0.3913 | 0.0104 | 0.0178 | 0.0273 | 0.0185 | 1.46 |
| O a | 0.3782 | 0.7862 | 0.4023 | 0.0091 | 0.0261 | 0.0547 | 0.0299 | 2.36 |
| O a | 0.1499 | 0.5973 | 0.8266 | 0.0106 | 0.0215 | 0.0313 | 0.0212 | 1.67 |
| O a | 0.0577 | 0.7945 | 0.3724 | 0.0087 | 0.0124 | 0.0222 | 0.0145 | 1.14 |
| O a | 0.7251 | 0.2906 | 0.4727 | 0.0095 | 0.0287 | 0.0365 | 0.0249 | 1.97 |
| O a | 0.6555 | 0.8871 | 0.2026 | 0.0100 | 0.0206 | 0.0231 | 0.0179 | 1.41 |
| O a | 0.4808 | 0.1328 | 0.0761 | 0.0097 | 0.0320 | 0.0809 | 0.0408 | 3.23 |
| O a | 0.3056 | 0.3254 | 0.9207 | 0.0121 | 0.0164 | 0.0449 | 0.0245 | 1.93 |
| O a | 0.9910 | 0.8369 | 0.0301 | 0.0095 | 0.0249 | 0.0314 | 0.0219 | 1.73 |
| O a | 0.8561 | 0.6424 | 0.7032 | 0.0110 | 0.0189 | 0.0363 | 0.0221 | 1.75 |
| O a | 0.0325 | 0.2672 | 0.5889 | 0.0105 | 0.0239 | 0.0461 | 0.0269 | 2.12 |
| O a | 0.7425 | 0.7966 | 0.4537 | 0.0131 | 0.0213 | 0.0262 | 0.0202 | 1.60 |
| O a | 0.5330 | 0.6078 | 0.7426 | 0.0131 | 0.0142 | 0.0285 | 0.0186 | 1.47 |
| O a | 0.3479 | 0.8600 | 0.6567 | 0.0131 | 0.0188 | 0.0337 | 0.0219 | 1.73 |
| O a | 0.2422 | 0.9970 | 0.0661 | 0.0112 | 0.0196 | 0.0268 | 0.0192 | 1.52 |
| O a | 0.1242 | 0.4726 | 0.0952 | 0.0112 | 0.0209 | 0.0334 | 0.0218 | 1.72 |
| O a | 0.1524 | 0.0943 | 0.8293 | 0.0134 | 0.0236 | 0.0439 | 0.0270 | 2.13 |
| O a | 0.7396 | 0.3852 | 0.6969 | 0.0095 | 0.0341 | 0.0695 | 0.0377 | 2.98 |
| O a | 0.4988 | 0.1085 | 0.8382 | 0.0099 | 0.0295 | 0.0671 | 0.0355 | 2.80 |
| O a | 0.3536 | 0.7538 | 0.9201 | 0.0102 | 0.0267 | 0.0448 | 0.0273 | 2.15 |
| O a | 0.2067 | 0.4899 | 0.3625 | 0.0109 | 0.0248 | 0.0520 | 0.0292 | 2.31 |
| O a | 0.9828 | 0.9254 | 0.7591 | 0.0087 | 0.0120 | 0.0295 | 0.0167 | 1.32 |
| O a | 0.6745 | 0.4320 | 0.9364 | 0.0119 | 0.0290 | 0.0618 | 0.0342 | 2.70 |
| O a | 0.6054 | 0.9041 | 0.7092 | 0.0081 | 0.0175 | 0.0562 | 0.0273 | 2.15 |
| O a | 0.4492 | 0.3073 | 0.2353 | 0.0127 | 0.0206 | 0.0277 | 0.0203 | 1.61 |
| O a | 0.3570 | 0.2698 | 0.5167 | 0.0114 | 0.0147 | 0.0200 | 0.0154 | 1.21 |
| O a | 0.9123 | 0.9734 | 0.5176 | 0.0084 | 0.0129 | 0.0185 | 0.0133 | 1.05 |
| Cr a | 0.5168 | 0.7497 | 0.2791 | 0.0074 | 0.0100 | 0.0162 | 0.0112 | 0.88 |
| Cr a | 0.3797 | 0.1360 | 0.9765 | 0.0076 | 0.0090 | 0.0242 | 0.0136 | 1.07 |
| Cr a | 0.7523 | 0.4533 | 0.3358 | 0.0088 | 0.0098 | 0.0120 | 0.0102 | 0.81 |
| Cr a | 0.1888 | 0.3839 | 0.5239 | 0.0081 | 0.0102 | 0.0156 | 0.0113 | 0.89 |
| Cr a | 0.9960 | 0.9868 | 0.8856 | 0.0073 | 0.0104 | 0.0183 | 0.0120 | 0.95 |
| Cr a | 0.4550 | 0.7859 | 0.7573 | 0.0072 | 0.0097 | 0.0147 | 0.0105 | 0.83 |
| Cr a | 0.4025 | 0.1748 | 0.3916 | 0.0082 | 0.0107 | 0.0168 | 0.0119 | 0.94 |
| Cr a | 0.7068 | 0.5167 | 0.7695 | 0.0075 | 0.0121 | 0.0199 | 0.0132 | 1.04 |
| Cr a | 0.1361 | 0.4329 | 0.9577 | 0.0077 | 0.0104 | 0.0122 | 0.0101 | 0.80 |
| Cr a | 0.8978 | 0.9060 | 0.3954 | 0.0074 | 0.0090 | 0.0145 | 0.0103 | 0.81 |
| La a | 0.7194 | 0.1864 | 0.1256 | 0.0077 | 0.0084 | 0.0106 | 0.0089 | 0.70 |
| La a | 0.1258 | 0.7916 | 0.5901 | 0.0073 | 0.0087 | 0.0093 | 0.0084 | 0.66 |
| La a | 0.7795 | 0.1133 | 0.6841 | 0.0072 | 0.0078 | 0.0096 | 0.0082 | 0.65 |
| La a | 0.1665 | 0.7070 | 0.1619 | 0.0078 | 0.0091 | 0.0114 | 0.0094 | 0.74 |

| T (K) | Mean U of O | Mean U of Cr | Mean U of La |
| --- | --- | --- | --- |
| 0 | 0.0051 | 0.0019 | 0.0013 |
| 100 | 0.0094 | 0.0043 | 0.0032 |
| 200 | 0.0162 | 0.0078 | 0.0059 |
| 300 | 0.0235 | 0.0114 | 0.0087 |
| 400 | 0.0309 | 0.0151 | 0.0116 |
| 600 | 0.0459 | 0.0225 | 0.0173 |
| 900 | 0.0685 | 0.0336 | 0.0259 |

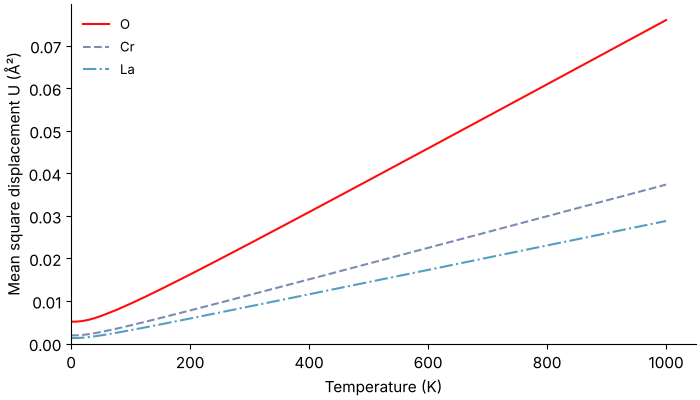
The harmonic mean square displacement along one direction in S3, averaged over directions and over each element's atoms. What remains at 0 K is zero-point motion.

#### The strongest X-ray line, worked through

For −1 2 2, d = 3.2978 Å, so 2θ = 27.02° and sin θ/λ = 0.1516 per Å. Each element's sum is over its atoms in the calculated cell of 50, and holds their phases and thermal factors.

| Element | f (electrons) | Sum, real part | Imaginary part |
| --- | --- | --- | --- |
| O | 6.45 | −0.533 | −3.013 |
| Cr | 19.96 | −1.655 | −7.759 |
| La | 48.41 | −0.319 | −2.633 |

Adding f times each sum gives |F| = 306.2 electrons. The line's strength is |F|² times the number of equivalent reflections, 2, times the Lorentz and polarisation factor (1 + cos²2θ)/(sin²θ·cos θ) = 33.8. Neutrons have the same form without the factor 1 + cos²2θ.

#### Lines

From 2θ = 3.1° to 70°, 525 distinct reflections reach 1% of the strongest for X-rays or for neutrons. These are the 150 strongest. Reflections that overlap are listed apart.

| h k l | d (Å) | 2θ (°) | Equivalents | X-ray F (electrons) | X-ray strength (strongest = 100) | Neutron F (fm) | Neutron strength (strongest = 100) |
| --- | --- | --- | --- | --- | --- | --- | --- |
| 1 0 0 | 8.4923 | 10.41 | 2 | 42.2 | 13.5 | 5.4 | 2.2 |
| 0 1 0 | 8.4294 | 10.49 | 2 | 59.8 | 26.7 | 12.9 | 12.5 |
| 1 0 1 | 7.6757 | 11.52 | 2 | 38.2 | 9.0 | 3.9 | 1.0 |
| 1 1 1 | 6.5209 | 13.57 | 2 | 41.5 | 7.6 | 16.9 | 12.9 |
| 1 −1 0 | 6.1353 | 14.43 | 2 | 120.9 | 57.1 | 22.6 | 20.4 |
| 1 1 0 | 5.8407 | 15.16 | 2 | 151.2 | 80.8 | 20.5 | 15.1 |
| 1 0 −1 | 5.5148 | 16.06 | 2 | 43.1 | 5.8 | 19.5 | 12.2 |
| 0 1 −1 | 5.4203 | 16.34 | 2 | 86.3 | 22.6 | 21.3 | 14.1 |
| 1 −1 1 | 5.0914 | 17.40 | 2 | 107.2 | 30.6 | 25.5 | 17.9 |
| 0 1 2 | 4.9685 | 17.84 | 2 | 109.1 | 30.1 | 34.2 | 30.7 |
| 1 0 2 | 4.8679 | 18.21 | 2 | 184.2 | 82.3 | 50.5 | 64.2 |
| 0 0 2 | 4.7542 | 18.65 | 2 | 63.0 | 9.2 | 11.7 | 3.3 |
| 2 0 0 | 4.2461 | 20.90 | 2 | 118.1 | 25.5 | 14.8 | 4.2 |
| 0 2 0 | 4.2147 | 21.06 | 2 | 79.5 | 11.4 | 7.1 | 1.0 |
| 0 2 2 | 3.9246 | 22.64 | 2 | 222.2 | 76.3 | 47.4 | 37.0 |
| 1 2 2 | 3.9034 | 22.76 | 2 | 73.2 | 8.2 | 25.3 | 10.4 |
| 1 −2 0 | 3.8515 | 23.07 | 2 | 19.7 | 0.6 | 25.5 | 10.4 |
| 2 0 2 | 3.8379 | 23.16 | 2 | 158.0 | 36.8 | 32.8 | 17.0 |
| −1 2 1 | 3.8174 | 23.28 | 2 | 97.5 | 13.9 | 23.1 | 8.3 |
| −1 1 2 | 3.8095 | 23.33 | 2 | 209.9 | 64.0 | 39.4 | 24.1 |
| 2 1 0 | 3.7194 | 23.91 | 2 | 253.2 | 88.5 | 68.8 | 70.3 |
| 1 −1 2 | 3.7086 | 23.98 | 2 | 153.4 | 32.3 | 33.7 | 16.7 |
| 1 2 0 | 3.7035 | 24.01 | 2 | 194.5 | 51.7 | 47.3 | 32.9 |
| 1 0 −2 | 3.6757 | 24.19 | 2 | 92.9 | 11.6 | 28.2 | 11.6 |
| 0 1 −2 | 3.6245 | 24.54 | 2 | 56.1 | 4.1 | 30.4 | 13.0 |
| 0 2 −1 | 3.4267 | 25.98 | 2 | 138.7 | 22.3 | 24.1 | 7.3 |
| 1 −2 1 | 3.3648 | 26.47 | 2 | 126.9 | 18.0 | 28.5 | 9.9 |
| 1 0 3 | 3.3417 | 26.65 | 2 | 155.9 | 26.7 | 34.8 | 14.6 |
| −1 2 2 | 3.2978 | 27.02 | 2 | 306.2 | 100.0 | 68.4 | 54.9 |
| 2 2 2 | 3.2604 | 27.33 | 2 | 286.9 | 85.7 | 41.7 | 19.9 |
| 1 2 3 | 3.2415 | 27.49 | 2 | 46.3 | 2.2 | 29.9 | 10.2 |
| 2 −1 2 | 3.2104 | 27.77 | 2 | 212.9 | 45.6 | 50.3 | 28.2 |
| 2 1 3 | 3.2042 | 27.82 | 2 | 134.7 | 18.2 | 31.0 | 10.7 |
| 2 −2 0 | 3.0677 | 29.09 | 2 | 76.0 | 5.3 | 31.9 | 10.4 |
| 1 1 −2 | 3.0532 | 29.23 | 2 | 241.9 | 52.8 | 31.8 | 10.2 |
| 2 0 3 | 3.0530 | 29.23 | 2 | 163.0 | 24.0 | 17.7 | 3.2 |
| 1 2 −1 | 3.0188 | 29.57 | 2 | 112.1 | 11.1 | 0.2 | 0.0 |
| 3 0 1 | 2.9881 | 29.88 | 2 | 102.6 | 9.1 | 12.5 | 1.5 |
| −2 2 1 | 2.9434 | 30.34 | 2 | 11.5 | 0.1 | 37.9 | 13.5 |
| 2 2 0 | 2.9203 | 30.59 | 2 | 77.3 | 4.9 | 29.1 | 7.9 |
| 2 −2 1 | 2.8961 | 30.85 | 2 | 182.5 | 26.8 | 20.0 | 3.6 |
| 1 3 2 | 2.8920 | 30.90 | 2 | 209.5 | 35.2 | 26.0 | 6.1 |
| 3 0 2 | 2.8711 | 31.13 | 2 | 101.3 | 8.1 | 14.5 | 1.9 |
| 3 0 0 | 2.8308 | 31.58 | 2 | 188.2 | 27.1 | 30.8 | 8.3 |
| 0 3 0 | 2.8098 | 31.82 | 2 | 200.0 | 30.1 | 45.1 | 17.6 |
| −1 3 1 | 2.7873 | 32.09 | 2 | 116.7 | 10.1 | 29.6 | 7.5 |
| 1 −1 3 | 2.7847 | 32.12 | 2 | 21.6 | 0.3 | 31.9 | 8.6 |
| 3 −1 1 | 2.7645 | 32.36 | 2 | 162.7 | 19.2 | 9.3 | 0.7 |
| 2 0 −2 | 2.7574 | 32.44 | 2 | 160.6 | 18.6 | 9.9 | 0.8 |
| 3 −1 0 | 2.7242 | 32.85 | 2 | 144.8 | 14.7 | 44.2 | 15.9 |
| 0 2 −2 | 2.7101 | 33.03 | 2 | 70.0 | 3.4 | 34.6 | 9.6 |
| 1 −3 0 | 2.7076 | 33.06 | 2 | 143.5 | 14.2 | 32.1 | 8.3 |
| 1 0 −3 | 2.6990 | 33.17 | 2 | 119.8 | 9.9 | 12.8 | 1.3 |
| 1 1 4 | 2.6836 | 33.36 | 2 | 195.9 | 26.1 | 0.5 | 0.0 |
| 1 3 3 | 2.6707 | 33.53 | 2 | 55.2 | 2.0 | 36.6 | 10.5 |
| 0 1 −3 | 2.6695 | 33.54 | 2 | 44.3 | 1.3 | 43.9 | 15.0 |
| 3 1 3 | 2.6330 | 34.02 | 2 | 113.9 | 8.4 | 15.9 | 1.9 |
| 3 −1 2 | 2.5900 | 34.60 | 2 | 41.3 | 1.1 | 34.0 | 8.5 |
| 3 2 2 | 2.5799 | 34.74 | 2 | 54.1 | 1.8 | 59.6 | 26.0 |
| 3 0 3 | 2.5586 | 35.04 | 2 | 53.6 | 1.7 | 32.9 | 7.8 |
| 3 2 1 | 2.5100 | 35.74 | 2 | 37.2 | 0.8 | 43.2 | 12.9 |
| 1 0 4 | 2.5077 | 35.78 | 2 | 103.7 | 6.3 | 38.3 | 10.2 |
| 2 2 4 | 2.5050 | 35.82 | 2 | 59.7 | 2.1 | 51.5 | 18.4 |
| 0 3 −1 | 2.4661 | 36.40 | 2 | 26.3 | 0.4 | 37.4 | 9.4 |
| 1 −3 1 | 2.4527 | 36.61 | 2 | 103.4 | 5.9 | 38.5 | 9.8 |
| 3 −2 0 | 2.4053 | 37.36 | 2 | 110.5 | 6.5 | 43.8 | 12.3 |
| 2 −3 0 | 2.3981 | 37.47 | 2 | 131.1 | 9.0 | 15.6 | 1.6 |
| −2 3 1 | 2.3963 | 37.50 | 2 | 51.4 | 1.4 | 47.4 | 14.3 |
| 0 0 4 | 2.3771 | 37.82 | 2 | 105.4 | 5.7 | 37.5 | 8.8 |
| 3 −2 1 | 2.3712 | 37.91 | 2 | 91.1 | 4.3 | 97.6 | 59.4 |
| −1 3 3 | 2.3591 | 38.12 | 2 | 85.4 | 3.7 | 48.9 | 14.8 |
| 3 2 0 | 2.2982 | 39.17 | 2 | 120.8 | 7.0 | 130.3 | 100.0 |
| 3 −1 3 | 2.2977 | 39.18 | 2 | 93.8 | 4.2 | 44.1 | 11.4 |
| −3 2 1 | 2.2944 | 39.23 | 2 | 93.7 | 4.2 | 80.2 | 37.7 |
| 2 3 0 | 2.2919 | 39.28 | 2 | 57.1 | 1.5 | 49.1 | 14.1 |
| 1 3 −1 | 2.2919 | 39.28 | 2 | 93.4 | 4.1 | 52.8 | 16.4 |
| 1 −2 3 | 2.2558 | 39.93 | 2 | 81.1 | 3.0 | 104.4 | 62.0 |
| 0 3 4 | 2.2542 | 39.96 | 2 | 106.3 | 5.2 | 93.2 | 49.4 |
| 2 3 4 | 2.2538 | 39.97 | 2 | 8.3 | 0.0 | 45.6 | 11.8 |
| 0 4 2 | 2.2462 | 40.11 | 2 | 15.6 | 0.1 | 77.0 | 33.5 |
| −1 1 4 | 2.2375 | 40.27 | 2 | 172.8 | 13.4 | 68.8 | 26.5 |
| 4 0 1 | 2.2299 | 40.42 | 2 | 103.8 | 4.8 | 39.9 | 8.8 |
| −1 2 4 | 2.2088 | 40.82 | 2 | 71.9 | 2.3 | 63.6 | 22.1 |
| 3 0 4 | 2.2016 | 40.96 | 2 | 62.5 | 1.7 | 56.4 | 17.3 |
| 3 3 2 | 2.1983 | 41.02 | 2 | 156.1 | 10.5 | 75.9 | 31.2 |
| −3 1 2 | 2.1879 | 41.23 | 2 | 14.1 | 0.1 | 73.6 | 29.1 |
| 0 2 −3 | 2.1860 | 41.27 | 2 | 137.5 | 8.0 | 51.4 | 14.1 |
| 2 −2 3 | 2.1744 | 41.50 | 2 | 255.9 | 27.5 | 80.6 | 34.5 |
| 1 4 3 | 2.1648 | 41.69 | 2 | 45.8 | 0.9 | 48.5 | 12.4 |
| 3 0 −2 | 2.1479 | 42.03 | 2 | 131.9 | 7.1 | 63.8 | 21.1 |
| 4 1 3 | 2.1378 | 42.24 | 2 | 11.6 | 0.1 | 65.9 | 22.3 |
| 1 2 5 | 2.1290 | 42.42 | 2 | 262.9 | 27.6 | 118.8 | 72.1 |
| −1 4 2 | 2.1201 | 42.61 | 2 | 146.0 | 8.4 | 46.3 | 10.9 |
| 1 0 −4 | 2.1193 | 42.63 | 2 | 25.4 | 0.3 | 69.5 | 24.5 |
| 2 2 5 | 2.1073 | 42.88 | 2 | 58.7 | 1.3 | 49.9 | 12.5 |
| 4 0 3 | 2.1037 | 42.96 | 2 | 198.7 | 15.3 | 81.4 | 33.1 |
| 4 −1 2 | 2.0904 | 43.25 | 2 | 77.1 | 2.3 | 46.4 | 10.6 |
| −3 2 2 | 2.0888 | 43.28 | 2 | 176.9 | 12.0 | 63.5 | 19.9 |
| 2 4 2 | 2.0724 | 43.64 | 2 | 146.4 | 8.0 | 57.3 | 16.0 |
| 1 −4 0 | 2.0692 | 43.71 | 2 | 78.2 | 2.3 | 53.7 | 14.0 |
| 4 2 2 | 2.0666 | 43.77 | 2 | 128.7 | 6.2 | 44.2 | 9.4 |
| 3 3 4 | 2.0476 | 44.20 | 2 | 109.9 | 4.4 | 44.1 | 9.2 |
| 3 −3 0 | 2.0451 | 44.25 | 2 | 75.5 | 2.1 | 41.2 | 8.0 |
| 4 2 3 | 2.0420 | 44.32 | 2 | 119.4 | 5.2 | 47.9 | 10.8 |
| −2 3 3 | 2.0369 | 44.44 | 2 | 79.5 | 2.3 | 40.7 | 7.8 |
| 4 1 0 | 2.0352 | 44.48 | 2 | 123.3 | 5.5 | 52.1 | 12.8 |
| 1 4 4 | 2.0111 | 45.04 | 2 | 154.3 | 8.3 | 14.5 | 1.0 |
| 2 0 5 | 1.9903 | 45.54 | 2 | 152.4 | 7.9 | 50.1 | 11.3 |
| 3 1 −2 | 1.9890 | 45.57 | 2 | 154.6 | 8.1 | 12.9 | 0.7 |
| 3 1 5 | 1.9776 | 45.85 | 2 | 124.8 | 5.2 | 81.2 | 29.4 |
| 0 4 4 | 1.9623 | 46.23 | 2 | 177.2 | 10.3 | 50.3 | 11.1 |
| −2 4 1 | 1.9574 | 46.35 | 2 | 189.8 | 11.8 | 73.9 | 23.9 |
| 2 4 4 | 1.9517 | 46.49 | 2 | 192.8 | 12.1 | 86.0 | 32.2 |
| 3 3 0 | 1.9469 | 46.61 | 2 | 297.8 | 28.6 | 100.3 | 43.6 |
| 4 −2 1 | 1.9455 | 46.65 | 2 | 168.8 | 9.2 | 44.9 | 8.7 |
| 0 4 −1 | 1.9179 | 47.36 | 2 | 171.6 | 9.2 | 77.2 | 25.1 |
| −2 2 4 | 1.9047 | 47.71 | 2 | 174.6 | 9.3 | 28.4 | 3.4 |
| 4 3 2 | 1.8499 | 49.21 | 2 | 167.8 | 8.0 | 22.7 | 2.0 |
| 1 −3 3 | 1.8499 | 49.22 | 2 | 178.2 | 9.1 | 30.8 | 3.7 |
| −4 2 1 | 1.8499 | 49.22 | 2 | 151.2 | 6.5 | 47.5 | 8.9 |
| 2 0 −4 | 1.8378 | 49.56 | 2 | 143.2 | 5.8 | 82.5 | 26.6 |
| −1 4 4 | 1.8261 | 49.90 | 2 | 222.9 | 13.7 | 72.4 | 20.2 |
| 0 2 −4 | 1.8122 | 50.31 | 2 | 63.6 | 1.1 | 56.3 | 12.1 |
| 0 3 −3 | 1.8068 | 50.47 | 2 | 165.2 | 7.4 | 52.1 | 10.3 |
| −2 3 4 | 1.8029 | 50.59 | 2 | 182.1 | 8.9 | 39.3 | 5.8 |
| 5 1 3 | 1.7647 | 51.76 | 2 | 175.9 | 7.9 | 54.4 | 10.8 |
| 5 1 1 | 1.7408 | 52.53 | 2 | 181.5 | 8.1 | 42.5 | 6.4 |
| −3 4 1 | 1.7334 | 52.77 | 2 | 139.9 | 4.8 | 66.4 | 15.5 |
| −1 5 1 | 1.7320 | 52.81 | 2 | 135.1 | 4.4 | 58.1 | 11.9 |
| 0 1 −5 | 1.7275 | 52.96 | 2 | 153.0 | 5.7 | 63.8 | 14.2 |
| 4 0 5 | 1.7168 | 53.32 | 2 | 216.2 | 11.1 | 10.1 | 0.4 |
| 5 0 0 | 1.6985 | 53.94 | 2 | 153.2 | 5.4 | 50.2 | 8.6 |
| 3 −3 3 | 1.6971 | 53.99 | 2 | 194.1 | 8.7 | 60.5 | 12.4 |
| 3 −4 1 | 1.6753 | 54.75 | 2 | 191.2 | 8.2 | 71.0 | 16.7 |
| 4 4 4 | 1.6302 | 56.40 | 2 | 182.4 | 7.0 | 59.0 | 11.0 |
| −5 1 1 | 1.5895 | 57.97 | 2 | 159.4 | 5.0 | 76.9 | 17.9 |
| 3 5 4 | 1.5797 | 58.37 | 2 | 217.0 | 9.1 | 76.0 | 17.3 |
| 4 4 5 | 1.5648 | 58.98 | 2 | 80.5 | 1.2 | 58.8 | 10.2 |
| 0 4 6 | 1.5623 | 59.08 | 2 | 154.2 | 4.5 | 53.5 | 8.4 |
| 3 5 5 | 1.5217 | 60.82 | 2 | 66.5 | 0.8 | 56.5 | 9.0 |
| 3 1 7 | 1.4815 | 62.66 | 2 | 197.5 | 6.5 | 72.3 | 14.1 |
| 6 0 1 | 1.4704 | 63.18 | 2 | 19.9 | 0.1 | 93.1 | 23.1 |
| 2 1 −5 | 1.4542 | 63.97 | 2 | 161.7 | 4.1 | 66.1 | 11.4 |
| 2 5 −1 | 1.4249 | 65.45 | 2 | 109.1 | 1.8 | 68.4 | 11.9 |
| 0 1 7 | 1.4232 | 65.54 | 2 | 192.4 | 5.6 | 65.8 | 11.0 |
| 4 5 5 | 1.4199 | 65.71 | 2 | 137.6 | 2.8 | 74.3 | 13.9 |
| 3 4 −2 | 1.3741 | 68.20 | 2 | 62.9 | 0.5 | 61.9 | 9.2 |
| 2 4 −3 | 1.3536 | 69.37 | 2 | 37.7 | 0.2 | 92.7 | 20.1 |
| 3 6 2 | 1.3535 | 69.38 | 2 | 49.1 | 0.3 | 77.8 | 14.2 |
| −3 5 4 | 1.3479 | 69.70 | 2 | 89.5 | 1.1 | 98.5 | 22.6 |

### Limits

As a test, six supercells were drawn from the harmonic phonons' own distribution of displacements, with zero-point motion. This is the rms force that the harmonic constants miss in them, as a share of the whole, at the first of 100, 300 and 600 K where it passes 40%. The test's supercell is smaller than the phonons', and has harmonic constants of its own. A large share need not shift an element's mean frequency much.

| T (K) | All atoms of S3 | O | Cr | La |
| --- | --- | --- | --- | --- |
| 600 | 47% | 53% | 37% | 41% |

Texture, absorption, anomalous scattering and diffuse scattering are left out. In S3 47% of the rms force at 600 K isn't harmonic, so its values at that temperature and above are rough. No separate long-range electric term is added to the phonons, so the splitting of longitudinal from transverse optical modes is missing at Γ and rough near it.

## Local structure and the atoms' vibrations of polymorph S3

The phonons here are calculated in the learned interatomic potential that was used for the structure search.

Total scattering and X-ray absorption fine structure see distances between atoms, blurred by vibration. Neighbours tend to move together, so the blur is less than their separate motions would give. For two atoms joined by the unit vector d, the mean square relative displacement is σ² = d·U₁·d + d·U₂·d − 2⟨(d·u₁)(d·u₂)⟩, where U is an atom's own mean square displacement and the last term is summed over all the phonons with their phases.

### Polymorph S3

The phonons are the learned potential's, from a supercell of 3000 atoms and a mesh of 8×8×6 wave vectors. Distances are those of its static structure, with no thermal expansion.

#### Near contacts

Each row is a set of contacts that symmetry makes equal, in the first shell of its two elements. Two elements are listed if their shortest distance is within 1.25 times the larger of their nearest-neighbour distances. A shell ends at the widest gap in their distances that begins within 1.35 times the shortest. σ² is in Å². The last column is the share of the two atoms' separate motion at 300 K that their moving together removes.

| Pair | Length (Å) | In the primitive cell | σ² at 20 K | σ² at 100 K | σ² at 200 K | σ² at 300 K | σ² at 450 K | σ² at 600 K | Correlation |
| --- | --- | --- | --- | --- | --- | --- | --- | --- | --- |
| Cr–O | 1.585 | 1 | 0.0014 | 0.0014 | 0.0014 | 0.0014 | 0.0015 | 0.0017 | 95% |
| Cr–O | 1.585 | 1 | 0.0014 | 0.0014 | 0.0014 | 0.0014 | 0.0015 | 0.0017 | 96% |
| Cr–O | 1.612 | 1 | 0.0014 | 0.0014 | 0.0014 | 0.0015 | 0.0016 | 0.0018 | 93% |
| Cr–O | 1.612 | 1 | 0.0014 | 0.0014 | 0.0014 | 0.0015 | 0.0016 | 0.0018 | 95% |
| Cr–O | 1.615 | 1 | 0.0015 | 0.0015 | 0.0015 | 0.0015 | 0.0016 | 0.0018 | 92% |
| Cr–O | 1.615 | 1 | 0.0014 | 0.0015 | 0.0015 | 0.0015 | 0.0016 | 0.0018 | 94% |
| Cr–O | 1.616 | 1 | 0.0015 | 0.0015 | 0.0015 | 0.0015 | 0.0016 | 0.0018 | 95% |
| Cr–O | 1.616 | 1 | 0.0014 | 0.0014 | 0.0015 | 0.0015 | 0.0016 | 0.0018 | 91% |
| Cr–O | 1.617 | 1 | 0.0015 | 0.0015 | 0.0015 | 0.0015 | 0.0017 | 0.0019 | 92% |
| Cr–O | 1.617 | 1 | 0.0015 | 0.0015 | 0.0015 | 0.0016 | 0.0017 | 0.0019 | 94% |
| Cr–O | 1.618 | 1 | 0.0015 | 0.0015 | 0.0015 | 0.0015 | 0.0017 | 0.0019 | 92% |
| Cr–O | 1.618 | 1 | 0.0015 | 0.0015 | 0.0015 | 0.0015 | 0.0016 | 0.0018 | 93% |
| Cr–O | 1.618 | 1 | 0.0015 | 0.0015 | 0.0015 | 0.0015 | 0.0017 | 0.0019 | 92% |
| Cr–O | 1.618 | 1 | 0.0015 | 0.0015 | 0.0015 | 0.0015 | 0.0017 | 0.0019 | 94% |
| Cr–O | 1.618 | 1 | 0.0015 | 0.0015 | 0.0015 | 0.0015 | 0.0016 | 0.0018 | 94% |
| Cr–O | 1.619 | 1 | 0.0015 | 0.0015 | 0.0015 | 0.0016 | 0.0017 | 0.0019 | 93% |
| Cr–O | 1.619 | 1 | 0.0015 | 0.0015 | 0.0015 | 0.0015 | 0.0016 | 0.0019 | 96% |
| Cr–O | 1.620 | 1 | 0.0015 | 0.0015 | 0.0015 | 0.0015 | 0.0017 | 0.0019 | 93% |
| Cr–O | 1.621 | 1 | 0.0015 | 0.0015 | 0.0015 | 0.0015 | 0.0017 | 0.0019 | 93% |
| Cr–O | 1.621 | 1 | 0.0015 | 0.0015 | 0.0015 | 0.0015 | 0.0016 | 0.0019 | 93% |
| Cr–O | 1.621 | 1 | 0.0015 | 0.0015 | 0.0015 | 0.0015 | 0.0017 | 0.0019 | 95% |
| Cr–O | 1.624 | 1 | 0.0015 | 0.0015 | 0.0015 | 0.0015 | 0.0017 | 0.0019 | 92% |
| Cr–O | 1.625 | 1 | 0.0015 | 0.0015 | 0.0015 | 0.0016 | 0.0017 | 0.0019 | 93% |
| Cr–O | 1.627 | 1 | 0.0015 | 0.0015 | 0.0015 | 0.0016 | 0.0017 | 0.0019 | 93% |
| Cr–O | 1.628 | 1 | 0.0015 | 0.0015 | 0.0015 | 0.0015 | 0.0017 | 0.0019 | 93% |
| Cr–O | 1.629 | 1 | 0.0015 | 0.0015 | 0.0015 | 0.0016 | 0.0017 | 0.0019 | 95% |
| Cr–O | 1.642 | 1 | 0.0015 | 0.0015 | 0.0015 | 0.0016 | 0.0018 | 0.0020 | 92% |
| Cr–O | 1.642 | 1 | 0.0015 | 0.0015 | 0.0015 | 0.0016 | 0.0018 | 0.0020 | 94% |
| Cr–O | 1.690 | 1 | 0.0017 | 0.0017 | 0.0018 | 0.0019 | 0.0021 | 0.0025 | 90% |
| Cr–O | 1.694 | 1 | 0.0017 | 0.0017 | 0.0018 | 0.0019 | 0.0022 | 0.0025 | 91% |
| Cr–O | 1.698 | 1 | 0.0017 | 0.0017 | 0.0018 | 0.0019 | 0.0021 | 0.0025 | 90% |
| Cr–O | 1.702 | 1 | 0.0018 | 0.0018 | 0.0018 | 0.0019 | 0.0022 | 0.0026 | 90% |
| Cr–O | 1.746 | 1 | 0.0019 | 0.0019 | 0.0020 | 0.0021 | 0.0025 | 0.0030 | 91% |
| Cr–O | 1.749 | 1 | 0.0019 | 0.0019 | 0.0020 | 0.0022 | 0.0025 | 0.0030 | 92% |
| Cr–O | 1.752 | 1 | 0.0019 | 0.0019 | 0.0020 | 0.0022 | 0.0026 | 0.0031 | 91% |
| Cr–O | 1.760 | 1 | 0.0019 | 0.0019 | 0.0020 | 0.0022 | 0.0027 | 0.0032 | 91% |
| Cr–O | 1.761 | 1 | 0.0019 | 0.0020 | 0.0021 | 0.0022 | 0.0027 | 0.0032 | 90% |
| Cr–O | 1.762 | 1 | 0.0020 | 0.0020 | 0.0021 | 0.0022 | 0.0026 | 0.0031 | 90% |
| Cr–O | 1.770 | 1 | 0.0020 | 0.0020 | 0.0021 | 0.0023 | 0.0028 | 0.0033 | 91% |
| Cr–O | 1.782 | 1 | 0.0021 | 0.0021 | 0.0022 | 0.0024 | 0.0028 | 0.0033 | 91% |
| La–O | 2.424 | 1 | 0.0031 | 0.0035 | 0.0046 | 0.0060 | 0.0083 | 0.0107 | 70% |
| La–O | 2.436 | 1 | 0.0027 | 0.0032 | 0.0043 | 0.0057 | 0.0079 | 0.0103 | 64% |
| La–O | 2.440 | 1 | 0.0032 | 0.0036 | 0.0048 | 0.0063 | 0.0088 | 0.0114 | 68% |
| La–O | 2.443 | 1 | 0.0029 | 0.0033 | 0.0046 | 0.0060 | 0.0084 | 0.0109 | 70% |
| La–O | 2.447 | 1 | 0.0030 | 0.0035 | 0.0049 | 0.0066 | 0.0092 | 0.0120 | 67% |
| La–O | 2.467 | 1 | 0.0029 | 0.0035 | 0.0050 | 0.0068 | 0.0096 | 0.0125 | 64% |
| La–O | 2.478 | 1 | 0.0032 | 0.0037 | 0.0051 | 0.0068 | 0.0096 | 0.0124 | 59% |
| La–O | 2.481 | 1 | 0.0031 | 0.0037 | 0.0052 | 0.0070 | 0.0099 | 0.0129 | 61% |
| La–O | 2.485 | 1 | 0.0032 | 0.0038 | 0.0053 | 0.0071 | 0.0100 | 0.0130 | 57% |
| La–O | 2.495 | 1 | 0.0041 | 0.0045 | 0.0061 | 0.0081 | 0.0114 | 0.0149 | 58% |
| La–O | 2.497 | 1 | 0.0032 | 0.0038 | 0.0055 | 0.0075 | 0.0106 | 0.0139 | 60% |
| La–O | 2.497 | 1 | 0.0031 | 0.0039 | 0.0058 | 0.0079 | 0.0112 | 0.0146 | 59% |
| La–O | 2.501 | 1 | 0.0034 | 0.0040 | 0.0058 | 0.0078 | 0.0111 | 0.0144 | 65% |
| La–O | 2.502 | 1 | 0.0031 | 0.0038 | 0.0055 | 0.0074 | 0.0106 | 0.0138 | 58% |
| La–O | 2.506 | 1 | 0.0031 | 0.0037 | 0.0055 | 0.0074 | 0.0105 | 0.0137 | 58% |
| La–O | 2.507 | 1 | 0.0037 | 0.0043 | 0.0060 | 0.0080 | 0.0113 | 0.0147 | 57% |
| La–O | 2.509 | 1 | 0.0036 | 0.0043 | 0.0062 | 0.0085 | 0.0121 | 0.0158 | 59% |
| La–O | 2.517 | 1 | 0.0036 | 0.0043 | 0.0063 | 0.0085 | 0.0121 | 0.0159 | 64% |
| La–O | 2.523 | 1 | 0.0039 | 0.0046 | 0.0067 | 0.0091 | 0.0130 | 0.0170 | 61% |
| La–O | 2.524 | 1 | 0.0036 | 0.0047 | 0.0070 | 0.0096 | 0.0138 | 0.0181 | 60% |
| La–O | 2.533 | 1 | 0.0034 | 0.0042 | 0.0062 | 0.0085 | 0.0121 | 0.0158 | 61% |
| La–O | 2.541 | 1 | 0.0045 | 0.0053 | 0.0074 | 0.0101 | 0.0144 | 0.0189 | 51% |
| La–O | 2.542 | 1 | 0.0037 | 0.0045 | 0.0066 | 0.0091 | 0.0130 | 0.0170 | 58% |
| La–O | 2.543 | 1 | 0.0039 | 0.0047 | 0.0070 | 0.0096 | 0.0138 | 0.0180 | 59% |
| La–O | 2.545 | 1 | 0.0033 | 0.0042 | 0.0064 | 0.0089 | 0.0127 | 0.0166 | 56% |
| La–O | 2.554 | 1 | 0.0039 | 0.0049 | 0.0073 | 0.0101 | 0.0145 | 0.0190 | 57% |
| La–O | 2.567 | 1 | 0.0039 | 0.0047 | 0.0068 | 0.0093 | 0.0132 | 0.0172 | 51% |
| La–O | 2.568 | 1 | 0.0038 | 0.0048 | 0.0071 | 0.0098 | 0.0141 | 0.0185 | 53% |
| La–O | 2.568 | 1 | 0.0038 | 0.0048 | 0.0072 | 0.0099 | 0.0143 | 0.0187 | 56% |
| La–O | 2.585 | 1 | 0.0045 | 0.0054 | 0.0077 | 0.0105 | 0.0150 | 0.0196 | 48% |
| La–O | 2.592 | 1 | 0.0036 | 0.0050 | 0.0079 | 0.0110 | 0.0159 | 0.0209 | 46% |
| La–O | 2.595 | 1 | 0.0052 | 0.0064 | 0.0096 | 0.0133 | 0.0192 | 0.0253 | 49% |
| La–O | 2.598 | 1 | 0.0047 | 0.0056 | 0.0081 | 0.0111 | 0.0159 | 0.0208 | 46% |
| La–O | 2.646 | 1 | 0.0058 | 0.0078 | 0.0123 | 0.0173 | 0.0253 | 0.0333 | 41% |

Where a shell is narrow, a measurement sees its thermal σ² and the static variance of its lengths added together. By kind, and split at any gap of over 0.2 Å, these are:

| Pair | Contacts in the primitive cell | Mean length (Å) | Static variance (Å²) | Thermal σ² at 20 K (Å²) | At 300 K | Range of lengths (Å) | Range of σ² at 300 K |
| --- | --- | --- | --- | --- | --- | --- | --- |
| Cr–O | 40 | 1.655 | 0.0034 | 0.0016 | 0.0017 | 1.585 to 1.782 | 0.0014 to 0.0024 |
| La–O | 34 | 2.519 | 0.0027 | 0.0036 | 0.0087 | 2.424 to 2.646 | 0.0057 to 0.0173 |

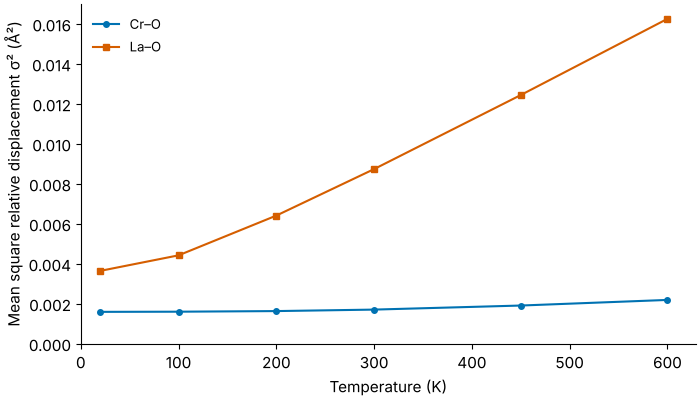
The mean σ² of each kind of near contact in S3. A stiff bond has a small value that rises slowly.

#### Pair distribution

Every pair within 13.5 Å adds a Gaussian of variance σ² at its distance. With ρᵢⱼ(r) the pairs of two elements per Å and per atom, each counted from both of its atoms, ρ the atoms per Å³ and w an element's weight, G(r) = Σ wᵢ·wⱼ·ρᵢⱼ(r)/(⟨w⟩²·r) − 4πr·ρ. Here ρ = 1/15.435. For X-rays w is taken as the atomic number, and for neutrons it is the natural element's scattering length in pymatgen's table. At 300 K, in 1/Å²:

| r (Å) | X-rays | neutrons |
| --- | --- | --- |
| 1.20 | −0.98 | −0.98 |
| 1.30 | −1.06 | −1.06 |
| 1.40 | −1.14 | −1.14 |
| 1.50 | −1.13 | −1.15 |
| 1.60 | 3.96 | 2.97 |
| 1.70 | 0.67 | 0.28 |
| 1.80 | −0.55 | −0.73 |
| 1.90 | −1.53 | −1.53 |
| 2.00 | −1.63 | −1.63 |
| 2.10 | −1.71 | −1.71 |
| 2.20 | −1.77 | −1.77 |
| 2.30 | −1.43 | −1.52 |
| 2.40 | 0.52 | 0.02 |
| 2.50 | 2.25 | 1.79 |
| 2.60 | 1.39 | 3.10 |
| 2.70 | −0.07 | 3.41 |
| 2.80 | −1.14 | 1.57 |
| 2.90 | −1.53 | 0.25 |
| 3.00 | −1.56 | −0.08 |
| 3.10 | −1.47 | −0.24 |
| 3.20 | −0.41 | −0.34 |
| 3.30 | −0.59 | −0.64 |
| 3.40 | −1.50 | −0.98 |
| 3.50 | −1.67 | −1.10 |
| 3.60 | −1.42 | −1.11 |
| 3.70 | −0.75 | −1.01 |
| 3.80 | 0.48 | −0.82 |
| 3.90 | 2.43 | −0.49 |
| 4.00 | 4.03 | −0.13 |
| 4.10 | 2.93 | −0.13 |
| 4.20 | 1.05 | −0.22 |
| 4.30 | 0.11 | −0.10 |
| 4.40 | 0.02 | 0.17 |
| 4.50 | −0.03 | 0.40 |
| 4.60 | −0.11 | 0.61 |
| 4.70 | 0.14 | 0.77 |
| 4.80 | 0.62 | 0.86 |
| 4.90 | 0.59 | 0.80 |
| 5.00 | 0.26 | 0.76 |
| 5.10 | 0.10 | 0.71 |
| 5.20 | −0.33 | 0.47 |
| 5.30 | −0.88 | 0.27 |
| 5.40 | −1.11 | 0.23 |
| 5.50 | −1.06 | 0.19 |
| 5.60 | −0.93 | 0.02 |
| 5.70 | −0.98 | −0.30 |
| 5.80 | −1.10 | −0.65 |
| 5.90 | −0.91 | −0.86 |
| 6.00 | −0.42 | −0.92 |
| 6.10 | 0.10 | −0.83 |
| 6.20 | 0.25 | −0.69 |
| 6.30 | 0.07 | −0.54 |
| 6.40 | −0.04 | −0.39 |
| 6.50 | 0.20 | −0.20 |
| 6.60 | 0.80 | 0.05 |
| 6.70 | 0.94 | 0.19 |
| 6.80 | 0.41 | 0.20 |
| 6.90 | 0.23 | 0.31 |
| 7.00 | 0.21 | 0.50 |
| 7.10 | 0.23 | 0.63 |
| 7.20 | 0.41 | 0.65 |
| 7.30 | 0.38 | 0.54 |
| 7.40 | 0.21 | 0.38 |
| 7.50 | 0.25 | 0.26 |
| 7.60 | 0.31 | 0.17 |
| 7.70 | 0.12 | 0.05 |
| 7.80 | 0.07 | −0.04 |
| 7.90 | 0.13 | −0.07 |
| 8.00 | −0.10 | −0.08 |

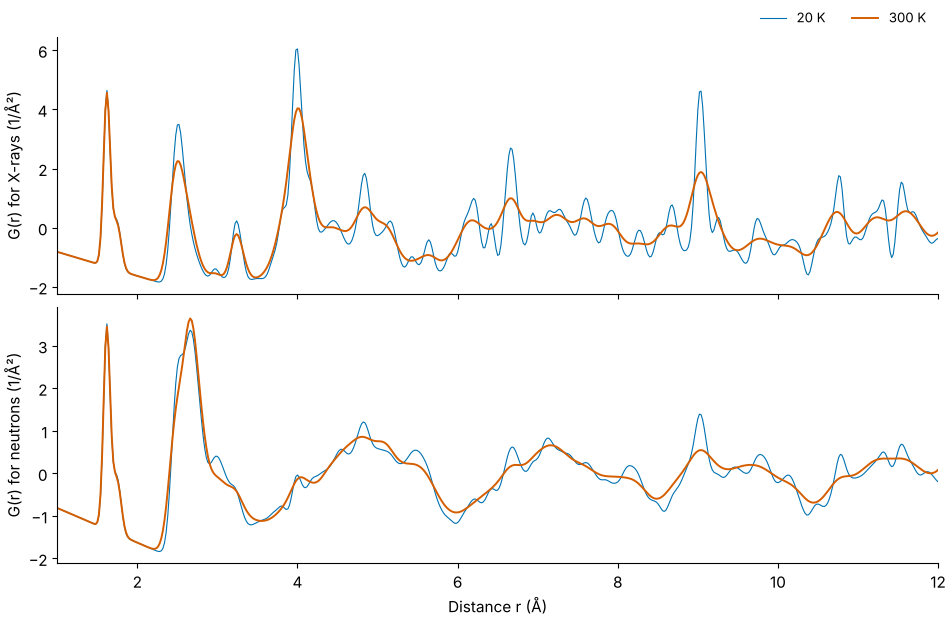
The reduced pair distribution function of S3 at 20 and 300 K, weighted for X-rays and for neutrons. The peaks' widths come from harmonic vibration alone, with no instrument's blur.

#### Kinetic energies and isotopes

An atom's kinetic energy K is half of its share of every mode's energy, and its mean force constant is its mass times its mean square angular frequency. K exceeds the classical 3kT/2 by an amount that, when hot, goes as the force constant over the mass, so among one element's sites the stiffest draws the heavy isotopes most. Modes too soft to count elsewhere are given their classical energy here. For a nominal isotope one unit heavier than the element's mean mass m, whether or not it has one, ln β = (K/kT − 3/2)/(m + 1), to first order in the mass. For the first site below at 300 K that is (55.599/25.852 − 1.5)/(16.00 + 1) = 38.28×10⁻³. Between two phases at equilibrium the difference of their 1000 ln β is the vibrational part of the fractionation, per thousand. In the heaviest elements the nucleus's size matters more.

| Element | Atoms | Nearest neighbour (Å) | K at 20 K (meV) | K at 300 K | K at 600 K | Force constant (N/m) | 1000 ln β at 300 K | At 600 K |
| --- | --- | --- | --- | --- | --- | --- | --- | --- |
| O | 1 | 1.615 | 38.815 | 55.599 | 87.385 | 267 | 38.28 | 11.18 |
| O | 1 | 1.618 | 38.910 | 55.549 | 87.338 | 265 | 38.16 | 11.13 |
| O | 1 | 1.694 | 38.621 | 53.813 | 85.984 | 224 | 34.21 | 9.59 |
| O | 1 | 1.746 | 40.794 | 55.865 | 87.247 | 259 | 38.88 | 11.03 |
| O | 1 | 1.629 | 38.467 | 55.173 | 87.040 | 256 | 37.31 | 10.79 |
| O | 1 | 1.627 | 38.988 | 55.261 | 87.100 | 258 | 37.51 | 10.86 |
| O | 1 | 1.615 | 38.450 | 55.466 | 87.313 | 265 | 37.97 | 11.10 |
| O | 1 | 1.642 | 38.457 | 54.965 | 86.889 | 252 | 36.83 | 10.62 |
| O | 1 | 1.618 | 38.950 | 55.600 | 87.360 | 266 | 38.28 | 11.16 |
| O | 1 | 1.619 | 40.008 | 55.987 | 87.558 | 271 | 39.16 | 11.38 |
| O | 1 | 1.612 | 38.953 | 55.928 | 87.623 | 274 | 39.03 | 11.45 |
| O | 1 | 1.618 | 38.707 | 55.404 | 87.249 | 263 | 37.83 | 11.03 |
| O | 1 | 1.702 | 38.913 | 53.846 | 85.976 | 224 | 34.29 | 9.58 |
| O | 1 | 1.628 | 37.957 | 55.012 | 87.002 | 256 | 36.94 | 10.75 |
| O | 1 | 1.617 | 39.311 | 55.569 | 87.329 | 265 | 38.21 | 11.12 |
| O | 1 | 1.616 | 39.167 | 56.011 | 87.628 | 274 | 39.21 | 11.46 |
| O | 1 | 1.752 | 40.015 | 55.397 | 86.974 | 252 | 37.82 | 10.72 |
| O | 1 | 1.642 | 38.419 | 54.950 | 86.884 | 252 | 36.80 | 10.61 |
| O | 1 | 1.621 | 38.011 | 55.116 | 87.081 | 258 | 37.18 | 10.84 |
| O | 1 | 1.621 | 38.242 | 55.420 | 87.285 | 264 | 37.87 | 11.07 |
| O | 1 | 1.585 | 39.596 | 56.506 | 88.041 | 287 | 40.34 | 11.93 |
| O | 1 | 1.749 | 41.833 | 56.016 | 87.236 | 257 | 39.23 | 11.01 |
| O | 1 | 1.618 | 39.225 | 55.627 | 87.377 | 266 | 38.34 | 11.17 |
| O | 1 | 1.620 | 39.239 | 55.509 | 87.285 | 264 | 38.07 | 11.07 |
| O | 1 | 1.625 | 38.418 | 55.085 | 87.010 | 256 | 37.11 | 10.76 |
| O | 1 | 1.585 | 39.215 | 56.479 | 88.032 | 287 | 40.28 | 11.92 |
| O | 1 | 1.612 | 38.735 | 55.875 | 87.593 | 273 | 38.90 | 11.42 |
| O | 1 | 1.621 | 38.579 | 55.451 | 87.269 | 263 | 37.94 | 11.05 |
| O | 1 | 1.624 | 37.667 | 55.086 | 87.074 | 258 | 37.11 | 10.83 |
| O | 1 | 1.618 | 39.185 | 55.955 | 87.598 | 273 | 39.09 | 11.42 |
| O | 1 | 1.698 | 39.556 | 54.458 | 86.369 | 235 | 35.68 | 10.03 |
| O | 1 | 1.619 | 38.686 | 55.564 | 87.333 | 265 | 38.20 | 11.12 |
| O | 1 | 1.616 | 38.962 | 55.830 | 87.540 | 272 | 38.80 | 11.36 |
| O | 1 | 1.617 | 39.998 | 55.926 | 87.497 | 269 | 39.02 | 11.31 |
| O | 1 | 1.762 | 42.948 | 56.170 | 87.201 | 255 | 39.58 | 10.97 |
| O | 1 | 1.690 | 39.706 | 54.496 | 86.407 | 236 | 35.77 | 10.07 |
| Cr | 1 | 1.612 | 39.857 | 56.761 | 88.057 | 926 | 13.13 | 3.83 |
| Cr | 1 | 1.616 | 40.181 | 56.873 | 88.109 | 930 | 13.21 | 3.85 |
| Cr | 1 | 1.615 | 40.201 | 56.912 | 88.141 | 933 | 13.24 | 3.86 |
| Cr | 1 | 1.615 | 40.155 | 56.917 | 88.158 | 935 | 13.24 | 3.87 |
| Cr | 1 | 1.585 | 40.309 | 57.192 | 88.306 | 948 | 13.44 | 3.92 |
| Cr | 1 | 1.616 | 40.265 | 56.891 | 88.136 | 933 | 13.22 | 3.86 |
| Cr | 1 | 1.617 | 39.116 | 56.514 | 87.912 | 913 | 12.95 | 3.78 |
| Cr | 1 | 1.612 | 39.722 | 56.745 | 88.055 | 926 | 13.11 | 3.83 |
| Cr | 1 | 1.618 | 39.846 | 56.680 | 87.998 | 920 | 13.07 | 3.81 |
| Cr | 1 | 1.585 | 40.426 | 57.170 | 88.290 | 946 | 13.42 | 3.92 |
| La | 1 | 2.440 | 11.726 | 40.247 | 78.306 | 167 | 0.41 | 0.10 |
| La | 1 | 2.478 | 11.826 | 40.227 | 78.295 | 164 | 0.40 | 0.10 |
| La | 1 | 2.436 | 12.298 | 40.371 | 78.369 | 180 | 0.44 | 0.11 |
| La | 1 | 2.424 | 11.526 | 40.227 | 78.296 | 164 | 0.40 | 0.10 |

### Limits

As a test, six supercells were drawn from the harmonic phonons' own distribution of displacements, with zero-point motion. This is the rms force that the harmonic constants miss in them, as a share of the whole, at the first of 100, 300 and 600 K where it passes 40%. The test's supercell is smaller than the phonons', and has harmonic constants of its own. A large share need not shift an element's mean frequency much.

| T (K) | All atoms of S3 | O | Cr | La |
| --- | --- | --- | --- | --- |
| 600 | 47% | 53% | 37% | 41% |

The motion is harmonic, so the peaks are symmetric. These values have no error bar of their own. In S3 47% of the rms force at 600 K isn't harmonic, so its values at that temperature and above are rough. No separate long-range electric term is added to the phonons, so the splitting of longitudinal from transverse optical modes is missing at Γ and rough near it.

## Optical properties of La2Cr5O18 in polymorph S3

It is one ordered structure, in space group P1.

#### Set-up

The cell has 50 atoms, and these vectors in Å, which fix the axes x, y and z and all fractional coordinates: a₁ = (8.9408, -0.0002, -0.0039); a₂ = (0.7070, 8.9848, 0.0359); a₃ = (3.5405, 3.6197, 9.4972). The ground state is that of r²SCAN+rVV10 in VASP, at 600 eV on a 2×2×2 mesh, with 400 valence electrons.

```
       N       E                     dE             d eps       ncg     rms          rms(c)
DAV:   1    -0.619540303859E+03   -0.61954E+03   -0.31253E+01  6000   0.118E+02    0.298E+01
DAV:   2    -0.622211416943E+03   -0.26711E+01   -0.55008E+01  6480   0.174E+02    0.428E+01
DAV:   3    -0.601836066871E+03    0.20375E+02   -0.24984E+01  4944   0.136E+02    0.554E+00
DAV:   4    -0.602360557500E+03   -0.52449E+00   -0.89488E+00  7048   0.465E+01    0.417E+00
DAV:   5    -0.602457383632E+03   -0.96826E-01   -0.32858E+00  7880   0.164E+01    0.294E+00
DAV:   6    -0.602506587688E+03   -0.49204E-01   -0.82860E-01  7936   0.773E+00    0.279E+00
DAV:   7    -0.602527279496E+03   -0.20692E-01   -0.28394E-01  7912   0.384E+00    0.289E+00
DAV:   8    -0.602544865474E+03   -0.17586E-01   -0.12783E-01  7920   0.278E+00    0.307E+00
DAV:   9    -0.602477420141E+03    0.67445E-01   -0.15809E-01  6880   0.514E+00    0.125E+00
DAV:  10    -0.602496061375E+03   -0.18641E-01   -0.34753E-01  7192   0.545E+00    0.184E+00
DAV:  11    -0.602494185441E+03    0.18759E-02   -0.13277E-01  7856   0.352E+00    0.173E+00
DAV:  12    -0.602493185092E+03    0.10003E-02   -0.23250E-02  7936   0.130E+00    0.193E+00
DAV:  13    -0.602493217715E+03   -0.32624E-04   -0.66624E-03  7896   0.656E-01    0.199E+00
DAV:  14    -0.602495365619E+03   -0.21479E-02   -0.32453E-03  7392   0.448E-01    0.211E+00
DAV:  15    -0.602487303319E+03    0.80623E-02   -0.42434E-03  7176   0.793E-01    0.167E+00
DAV:  16    -0.602478912117E+03    0.83912E-02   -0.83117E-02  7872   0.233E+00    0.807E-01
DAV:  17    -0.602482604474E+03   -0.36924E-02   -0.46556E-02  7848   0.203E+00    0.832E-01
DAV:  18    -0.602483589483E+03   -0.98501E-03   -0.13423E-02  7320   0.834E-01    0.974E-01
DAV:  19    -0.602490343371E+03   -0.67539E-02   -0.18450E-02  7312   0.785E-01    0.146E+00
DAV:  20    -0.602488470212E+03    0.18732E-02   -0.48139E-03  7440   0.671E-01    0.144E+00
DAV:  21    -0.602481511997E+03    0.69582E-02   -0.68794E-03  7744   0.730E-01    0.109E+00
DAV:  22    -0.602479089344E+03    0.24227E-02   -0.86338E-03  7584   0.658E-01    0.786E-01
DAV:  23    -0.602479046676E+03    0.42669E-04   -0.25520E-03  6912   0.406E-01    0.722E-01
DAV:  24    -0.602479078157E+03   -0.31481E-04   -0.74515E-04  6472   0.231E-01    0.679E-01
DAV:  25    -0.602478876518E+03    0.20164E-03   -0.38295E-04  6000   0.155E-01    0.613E-01
DAV:  26    -0.602477950999E+03    0.92552E-03   -0.18390E-03  6912   0.313E-01    0.344E-01
DAV:  27    -0.602477747476E+03    0.20352E-03   -0.29858E-03  7080   0.362E-01    0.908E-02
DAV:  28    -0.602477825126E+03   -0.77651E-04   -0.81784E-04  6888   0.270E-01    0.732E-02
DAV:  29    -0.602477830707E+03   -0.55809E-05   -0.25607E-04  5272   0.134E-01    0.458E-02
DAV:  30    -0.602477846346E+03   -0.15639E-04   -0.12619E-04  5088   0.123E-01    0.298E-02
DAV:  31    -0.602477851834E+03   -0.54876E-05   -0.44555E-05  3864   0.795E-02
   1 F= -.60247785E+03 E0= -.60247785E+03  d E =-.492690E-14
```

Its density was then held while many empty bands were found on other meshes. ε₂ is the sum of the squared dipoles of all the vertical transitions at each energy, broadened by Gaussians of 0.1 eV, since tetrahedra need too much memory in so large a cell. This treats electrons and holes as independent, so it has no excitons, no local fields and no transitions that need a phonon. These are the optical run's main settings.

```
ENCUT = 600
NBANDS = 418
ISMEAR = 0
SIGMA = 0.1
METAGGA = R2SCAN
LUSE_VDW = True
BPARAM = 11.95
CPARAM = 0.0093
ICHARG = 11
LOPTICS = True
OMEGAMAX = 120
NEDOS = 12001
CSHIFT = 1e-06
```

#### Convergence

On the 2×2×2 mesh VASP's real part begins with the static tensor:

```
  frequency dependent      REAL DIELECTRIC FUNCTION (independent particle, no local field effects) density-density
     E(ev)        X           Y           Z
    0.000000    4.995292    4.820901    5.012728
```

On the 3×3×3 mesh VASP's real part begins with the static tensor:

```
  frequency dependent      REAL DIELECTRIC FUNCTION (independent particle, no local field effects) density-density
     E(ev)        X           Y           Z
    0.000000    4.995324    4.821016    5.012482
```

| Mesh | Distinct points | Bands | Complete to (eV) | Least direct gap (eV) | ε₁(0) along x | Along y | Along z | Mean |
| --- | --- | --- | --- | --- | --- | --- | --- | --- |
| 2×2×2 | 8 | 432 | 24.06 | 2.508 | 4.994 | 4.820 | 5.012 | 4.942 |
| 3×3×3 | 14 | 432 | 24.07 | 2.514 | 4.994 | 4.820 | 5.012 | 4.942 |

A run is complete up to its top band's lowest level, measured from the valence top. VASP rounds the number of bands up to suit its processors, so two meshes can have unlike numbers. The finer mesh is the one used from here on. As a check, the static limit was also summed directly from the dipoles at the mesh's points, as ε = 1 + (8π e²/V) Σ w r²/ΔE, where r² is the squared dipole as a mean over x, y and z, with e² = 14.400 eV Å, V = 761.88 Å³ and w each point's weight with its spins. That gives 4.942, against 4.943 from VASP. Up to 22 eV, where both runs are complete, this sum is 4.803 on the coarser mesh and 4.803 on the finer. The table shows how this sum and the oscillator strengths build up with the transitions' energy.

| Up to (eV) | ε₁(0) so far | Electrons' worth of strength |
| --- | --- | --- |
| 3 | 1.108 | 0.49 |
| 4 | 2.059 | 6.98 |
| 5 | 2.654 | 13.58 |
| 6 | 3.155 | 21.90 |
| 7 | 3.578 | 31.87 |
| 8 | 3.935 | 42.87 |
| 9 | 4.159 | 51.79 |
| 10 | 4.283 | 57.88 |
| 12 | 4.410 | 66.32 |
| 14 | 4.518 | 76.33 |
| 16 | 4.585 | 84.64 |
| 18 | 4.655 | 95.73 |
| 20 | 4.724 | 109.58 |
| 22 | 4.803 | 128.85 |
| 24 | 4.884 | 152.13 |
| 26 | 4.907 | 160.11 |
| 28 | 4.918 | 164.34 |
| 30 | 4.921 | 165.81 |
| all | 4.942 | 190.47 |

A complete set of bands would give about the cell's 400 electrons, so 210 are missing, all in transitions above 24.07 eV. One electron's strength at the energy ΔE adds (4π e² ħ²/mV)/ΔE² = 1.81 eV²/ΔE² to the static permittivity. So the permittivity here is too low, by at most 210 × 1.81/24.07² = 0.65, and by less as far as those transitions lie higher.

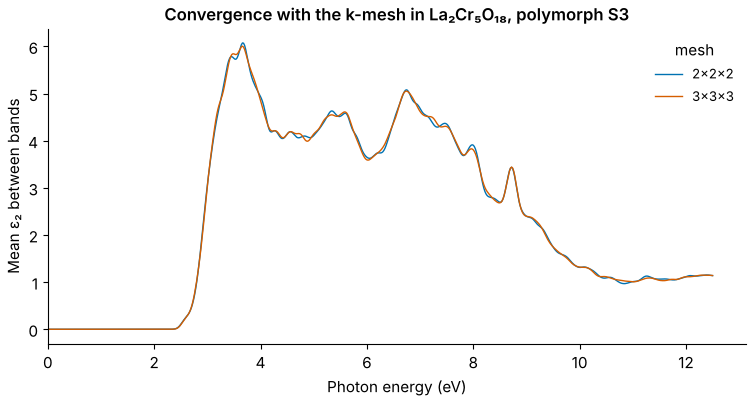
The mean ε₂ of transitions between bands on each k-mesh, as calculated, with no shift and no further smoothing.

#### The gap

The band edges were sought on the finer mesh and in a further run at the held density, at Γ and at the band edges' own points. These are VASP's levels in eV round the gap, where the edges and the least direct gap lie.

```
 k-point     2 :       0.0000    0.0000    0.0000
  band No.  band energies     occupation
    199       0.7646      2.00000
    200       0.8131      2.00000
    201       3.3539      0.00000
    202       3.4007      0.00000
 k-point     1 :       0.0000    0.0000    0.3333
  band No.  band energies     occupation
    199       0.7784      2.00000
    200       0.8112      2.00000
    201       3.3256      0.00000
    202       3.3942      0.00000
```

So r²SCAN+rVV10 has the valence top at Γ and the conduction bottom at (0, 0, 0.333), and its gap is 3.3256 − 0.8131 = 2.513 eV. The least direct gap is 2.514 eV, at (0, 0, 0.333).

A semilocal functional tends to make gaps too narrow, so the levels were calculated again in the hybrid HSE06. A gap needs fewer k-points than a spectrum does. It was run at 500 eV on a 2×2×2 mesh, with the band edges' own points added at no weight where the mesh lacks them. r²SCAN was run first with the same settings and no rVV10, to give the starting orbitals and a gap to compare with.

```
 k-point     1 :       0.0000    0.0000    0.0000
  band No.  band energies     occupation
    199       0.7783      2.00000
    200       0.8269      2.00000
    201       3.3687      0.00000
    202       3.4151      0.00000
 k-point     5 :       0.0000    0.0000    0.5000
  band No.  band energies     occupation
    199       0.7967      2.00000
    200       0.8243      2.00000
    201       3.3335      0.00000
    202       3.4059      0.00000
```

Its gap is 3.3335 − 0.8269 = 2.507 eV, and its least direct gap among these few points 2.509 eV. The hybrid then took these settings and cycles.

```
ENCUT = 500
NBANDS = 256
GGA = PE
LHFCALC = True
HFSCREEN = 0.20787
PRECFOCK = Fast
```

```
       N       E                     dE             d eps       ncg     rms          rms(c)
DAV:   1    -0.511206213268E+03   -0.51121E+03   -0.54050E+00  5872   0.357E+01    0.623E+00
DAV:   2    -0.510881019950E+03    0.32519E+00   -0.47313E+00  8528   0.228E+01    0.241E+00
DAV:   3    -0.511130590659E+03   -0.24957E+00   -0.86719E-01  9072   0.720E+00    0.330E+00
DAV:   4    -0.511055467202E+03    0.75123E-01   -0.13720E-01  8064   0.606E+00    0.229E+00
DAV:   5    -0.511070875345E+03   -0.15408E-01   -0.11947E-01  9200   0.239E+00    0.169E+00
DAV:   6    -0.511065064451E+03    0.58109E-02   -0.38725E-02  8176   0.260E+00    0.121E+00
DAV:   7    -0.511065783131E+03   -0.71868E-03   -0.97180E-03  6608   0.911E-01    0.932E-01
DAV:   8    -0.511064774799E+03    0.10083E-02   -0.14119E-03  4032   0.826E-01    0.715E-01
DAV:   9    -0.511064481232E+03    0.29357E-03   -0.12565E-03  4032   0.572E-01
   1 F= -.51106448E+03 E0= -.51106448E+03  d E =-.434032E-37
```

These are its levels at every point that was run.

```
 k-point     1 :       0.0000    0.0000    0.0000
  band No.  band energies     occupation
    199       0.0822      2.00000
    200       0.1223      2.00000
    201       3.7981      0.00000
    202       3.8488      0.00000
 k-point     2 :       0.5000    0.0000    0.0000
  band No.  band energies     occupation
    199       0.0584      2.00000
    200       0.0911      2.00000
    201       3.7988      0.00000
    202       3.9129      0.00000
 k-point     3 :       0.0000    0.5000    0.0000
  band No.  band energies     occupation
    199       0.0933      2.00000
    200       0.1214      2.00000
    201       3.8199      0.00000
    202       3.8775      0.00000
 k-point     4 :       0.5000    0.5000    0.0000
  band No.  band energies     occupation
    199       0.0420      2.00000
    200       0.0977      2.00000
    201       3.8236      0.00000
    202       3.9351      0.00000
 k-point     5 :       0.0000    0.0000    0.5000
  band No.  band energies     occupation
    199       0.1025      2.00000
    200       0.1188      2.00000
    201       3.7593      0.00000
    202       3.8447      0.00000
 k-point     6 :       0.5000    0.0000    0.5000
  band No.  band energies     occupation
    199       0.0628      2.00000
    200       0.1066      2.00000
    201       3.8313      0.00000
    202       3.9446      0.00000
 k-point     7 :       0.0000    0.5000    0.5000
  band No.  band energies     occupation
    199       0.0929      2.00000
    200       0.1153      2.00000
    201       3.8189      0.00000
    202       3.8437      0.00000
 k-point     8 :       0.5000    0.5000    0.5000
  band No.  band energies     occupation
    199       0.0538      2.00000
    200       0.0936      2.00000
    201       3.8810      0.00000
    202       3.8941      0.00000
 k-point     9 :       0.0000    0.0000    0.3333
  band No.  band energies     occupation
    199       0.0966      2.00000
    200       0.1205      2.00000
    201       3.7669      0.00000
    202       3.8466      0.00000
```

The valence top lies at Γ and the conduction bottom at (0, 0, 0.5), so the gap is 3.7593 − 0.1223 = 3.637 eV. Among these points the least direct gap is 3.640 eV, at (0, 0, 0.5). At the same settings the hybrid thus changes the gap by +1.130 eV. Those settings, with no rVV10, a lower cutoff and fewer points, take the gap from r²SCAN+rVV10's 2.513 to 2.507 eV, which no error bar here covers. Against the gap of the spectrum's own bands, HSE06's lies 3.6370 − 2.5125 = 1.1245 eV higher. Moving all their empty levels up by that puts their least direct gap at 2.514 + 1.124 = 3.64 eV.

For an error bar both were run again on a 1×1×1 mesh. First r²SCAN, then HSE06:

```
 k-point     1 :       0.0000    0.0000    0.0000
  band No.  band energies     occupation
    199       0.7781      2.00000
    200       0.8260      2.00000
    201       3.3680      0.00000
    202       3.4157      0.00000
 k-point     2 :       0.0000    0.0000    0.3333
  band No.  band energies     occupation
    199       0.7918      2.00000
    200       0.8242      2.00000
    201       3.3401      0.00000
    202       3.4085      0.00000
```

```
 k-point     1 :       0.0000    0.0000    0.0000
  band No.  band energies     occupation
    199       0.0714      2.00000
    200       0.1104      2.00000
    201       3.8047      0.00000
    202       3.8585      0.00000
 k-point     2 :       0.0000    0.0000    0.3333
  band No.  band energies     occupation
    199       0.0748      2.00000
    200       0.0991      2.00000
    201       3.7708      0.00000
    202       3.8507      0.00000
```

Here the gaps are 3.3401 − 0.8260 = 2.514 eV and 3.7708 − 0.1104 = 3.660 eV, so the hybrid's change is +1.146 eV. HSE06's gaps on the two meshes differ by |3.6370 − 3.6604| = 0.0234 eV.

Spin–orbit coupling was left out, since no p, d or f shell of arsenic or a heavier element makes up 5% of either band edge.

#### Which transitions are allowed

A transition's oscillator strength along an axis is f = ΔE |r|² / (ħ²/2m), with r the dipole between its two states, read from VASP's file WAVEDER. It is added up over degenerate levels, for one spin. ħ²/2m is 3.810 eV Å². Here and below, physical constants are CODATA's. V1 is the highest filled band and C1 the lowest empty one. Here a transition counts as allowed if f reaches 0.05 along some axis, as forbidden if it stays under 0.001, and as weak in between. These are the lowest at the points of the further run, among those from at most the 11 highest filled bands to at most the 7 lowest empty ones, with r²SCAN+rVV10's own energies.

At (0, 0, 0.333):

| ΔE (eV) | From | To | r² along x, y, z (Å²) | f along x | f along y | f along z | Kind |
| --- | --- | --- | --- | --- | --- | --- | --- |
| 2.514 | V1 (O p 96%) | C1 (Cr d 71% and O p 25%) | 0.0062, 0.0038, 0.0018 | 0.0041 | 0.0025 | 0.0012 | weak |
| 2.547 | V2 (O p 97%) | C1 (Cr d 71% and O p 25%) | 0.0158, 0.0014, 0.0005 | 0.0106 | 0.0009 | 0.0004 | weak |
| 2.583 | V1 (O p 96%) | C2 (Cr d 70% and O p 25%) | 0.0127, 0.0031, 0.0022 | 0.0086 | 0.0021 | 0.0015 | weak |
| 2.616 | V2 (O p 97%) | C2 (Cr d 70% and O p 25%) | 0.0108, 0.0008, 0.0010 | 0.0074 | 0.0006 | 0.0006 | weak |
| 2.661 | V3 (O p 96%) | C1 (Cr d 71% and O p 25%) | 0.0111, 0.0043, 0.0017 | 0.0078 | 0.0030 | 0.0012 | weak |
| 2.674 | V1 (O p 96%) | C3 (Cr d 69% and O p 28%) | 0.0053, 0.0058, 0.0031 | 0.0037 | 0.0041 | 0.0022 | weak |
| 2.707 | V2 (O p 97%) | C3 (Cr d 69% and O p 28%) | 0.0027, 0.0017, 0.0000 | 0.0019 | 0.0012 | 0.0000 | weak |
| 2.713 | V1 (O p 96%) | C4 (Cr d 69% and O p 27%) | 0.0013, 0.0015, 0.0038 | 0.0009 | 0.0010 | 0.0027 | weak |
| 2.721 | V4 (O p 96%) | C1 (Cr d 71% and O p 25%) | 0.0088, 0.0077, 0.0011 | 0.0063 | 0.0055 | 0.0008 | weak |
| 2.729 | V3 (O p 96%) | C2 (Cr d 70% and O p 25%) | 0.0061, 0.0043, 0.0009 | 0.0043 | 0.0031 | 0.0007 | weak |
| 2.744 | V5 (O p 97%) | C1 (Cr d 71% and O p 25%) | 0.0119, 0.0172, 0.0060 | 0.0086 | 0.0124 | 0.0043 | weak |
| 2.746 | V2 (O p 97%) | C4 (Cr d 69% and O p 27%) | 0.0025, 0.0008, 0.0003 | 0.0018 | 0.0006 | 0.0002 | weak |

At Γ:

| ΔE (eV) | From | To | r² along x, y, z (Å²) | f along x | f along y | f along z | Kind |
| --- | --- | --- | --- | --- | --- | --- | --- |
| 2.541 | V1 (O p 96%) | C1 (Cr d 70% and O p 25%) | 0.0598, 0.0066, 0.0020 | 0.0399 | 0.0044 | 0.0013 | weak |
| 2.588 | V1 (O p 96%) | C2 (Cr d 69% and O p 26%) | 0.0005, 0.0058, 0.0042 | 0.0003 | 0.0039 | 0.0028 | weak |
| 2.589 | V2 (O p 96%) | C1 (Cr d 70% and O p 25%) | 0.0039, 0.0083, 0.0003 | 0.0027 | 0.0056 | 0.0002 | weak |
| 2.634 | V1 (O p 96%) | C3 (Cr d 69% and O p 27%) | 0.0094, 0.0008, 0.0001 | 0.0065 | 0.0006 | 0.0001 | weak |
| 2.636 | V2 (O p 96%) | C2 (Cr d 69% and O p 26%) | 0.0028, 0.0002, 0.0006 | 0.0019 | 0.0001 | 0.0004 | weak |
| 2.682 | V2 (O p 96%) | C3 (Cr d 69% and O p 27%) | 0.0132, 0.0004, 0.0026 | 0.0093 | 0.0003 | 0.0019 | weak |
| 2.691 | V1 (O p 96%) | C4 (Cr d 71% and O p 24%) | 0.0050, 0.0001, 0.0036 | 0.0035 | 0.0001 | 0.0025 | weak |
| 2.692 | V3 (O p 96%) | C1 (Cr d 70% and O p 25%) | 0.0021, 0.0001, 0.0007 | 0.0015 | 0.0001 | 0.0005 | weak |
| 2.735 | V4 (O p 96%) | C1 (Cr d 70% and O p 25%) | 0.0294, 0.0000, 0.0034 | 0.0211 | 0.0000 | 0.0025 | weak |
| 2.739 | V2 (O p 96%) | C4 (Cr d 71% and O p 24%) | 0.0054, 0.0147, 0.0006 | 0.0039 | 0.0106 | 0.0004 | weak |
| 2.739 | V3 (O p 96%) | C2 (Cr d 69% and O p 26%) | 0.0006, 0.0104, 0.0029 | 0.0004 | 0.0075 | 0.0021 | weak |
| 2.743 | V1 (O p 96%) | C5 (Cr d 69% and O p 27%) | 0.0023, 0.0050, 0.0047 | 0.0017 | 0.0036 | 0.0034 | weak |

The lowest transition, at (0, 0, 0.333), goes from O p 96% to Cr d 71% and O p 25%. It is weak, with f = 0.004 along x. None of the transitions listed is allowed.

#### The spectrum

These are rows of VASP's imaginary part, every 0.1 eV and then every 0.5, on the 3×3×3 mesh, from just under the gap, before any shift.

```
  frequency dependent IMAGINARY DIELECTRIC FUNCTION (independent particle, no local field effects) density-density
     E(ev)      X         Y         Z
    2.300000    0.000296    0.000077    0.000063
    2.400000    0.017749    0.004834    0.004343
    2.500000    0.176711    0.061820    0.052518
    2.600000    0.386480    0.217351    0.157167
    2.700000    0.606441    0.467391    0.327647
    2.800000    1.342568    0.959526    0.775956
    2.900000    2.415989    1.907191    1.459066
    3.000000    3.546243    3.191039    2.415341
    3.100000    4.253555    4.210829    3.452796
    3.200000    4.693323    5.193862    4.087944
    3.300000    5.076798    5.634174    4.467868
    3.400000    5.807210    6.043904    5.057647
    3.500000    6.104741    5.975642    5.455575
    3.600000    6.511871    5.740428    5.444653
    3.700000    6.638122    5.436873    5.729893
    3.800000    5.442422    5.044922    6.170043
    3.900000    4.509743    5.026742    6.136674
    4.000000    3.994705    4.872206    5.668027
    4.100000    3.681253    4.455255    5.256096
    4.200000    3.468771    4.168721    4.995640
    4.300000    3.371267    4.063650    5.142723
    4.400000    3.283410    3.902772    5.063400
    4.500000    3.629679    3.741210    5.027089
    4.600000    4.052034    3.724356    4.786682
    4.700000    4.325134    3.859093    4.294997
    4.800000    4.424789    3.873564    3.928836
    4.900000    4.289604    3.706218    3.974802
    5.000000    4.371595    3.803917    4.261721
    5.100000    4.434536    4.084710    4.237356
    5.200000    4.635965    4.330731    4.338028
    5.300000    4.769599    4.437714    4.438614
    5.400000    4.736325    4.375525    4.449702
    5.500000    4.746581    4.312359    4.589674
    5.600000    4.697569    4.392547    4.745235
    5.700000    4.464741    4.297130    4.355161
    5.800000    4.204257    3.752980    4.177580
    5.900000    4.048238    3.283839    4.009134
    6.000000    3.969284    3.013097    3.812350
    6.100000    4.022250    3.016038    3.883929
    6.200000    3.990509    3.132365    4.098646
    6.300000    4.005669    3.313192    4.245548
    6.400000    4.227025    3.581774    4.465797
    6.500000    4.458779    3.868830    4.785110
    6.600000    4.714909    4.403864    5.034628
    6.700000    4.971413    4.943461    5.147879
    6.800000    4.911181    4.957778    5.150640
    6.900000    4.647269    4.723125    5.121248
    7.000000    4.460717    4.351187    5.044010
    7.100000    4.477585    4.172513    4.897219
    7.200000    4.619465    4.064973    4.842208
    7.300000    4.504656    3.913583    4.785219
    7.400000    4.398791    3.773707    4.675852
    7.500000    4.568817    3.756827    4.558829
    7.600000    4.435732    3.717425    4.317185
    7.700000    4.011025    3.563225    4.181285
    7.800000    3.740828    3.355071    4.064090
    7.900000    3.900712    3.435577    3.997311
    8.000000    4.062160    3.507095    3.846977
    8.100000    3.764411    3.221203    3.491685
    8.200000    3.177926    2.675820    3.316974
    8.300000    2.882387    2.475578    3.221157
    8.400000    2.772611    2.444471    3.011450
    8.500000    2.696412    2.452199    2.899290
    8.600000    2.958872    2.951466    2.871639
    8.700000    3.568154    3.776529    2.891048
    8.800000    3.298767    3.309863    2.788421
    8.900000    2.566277    2.482005    2.605948
    9.000000    2.339388    2.323925    2.531611
    9.100000    2.295762    2.207766    2.598491
    9.200000    2.171187    2.137655    2.519978
    9.300000    1.963084    2.113138    2.295166
    9.400000    1.800694    1.937021    1.976415
    9.500000    1.684984    1.746576    1.818007
    9.600000    1.600945    1.596992    1.726651
    9.700000    1.613083    1.479911    1.572523
    9.800000    1.596970    1.391506    1.405559
    9.900000    1.473497    1.290205    1.336375
   10.000000    1.360390    1.247411    1.352499
   10.100000    1.341031    1.224932    1.371897
   10.200000    1.291964    1.170704    1.337038
   10.300000    1.206605    1.107339    1.180519
   10.400000    1.167336    1.116916    1.066879
   10.500000    1.197337    1.126384    1.020278
   10.600000    1.176055    1.071031    0.997697
   10.700000    1.107489    1.044253    0.993868
   10.800000    1.067843    1.056195    0.975241
   10.900000    1.083792    1.035791    0.935525
   11.000000    1.108807    1.011879    0.898223
   11.100000    1.131202    1.041189    0.910972
   11.200000    1.118767    1.102044    0.977223
   11.300000    1.104948    1.147849    1.001463
   11.400000    1.090268    1.126218    1.000662
   11.500000    1.032902    1.072576    1.008535
   11.600000    1.023270    1.064730    1.005453
   11.700000    1.049275    1.105305    1.009628
   11.800000    1.027801    1.117297    1.029934
   11.900000    1.010290    1.134531    1.104799
   12.000000    1.043937    1.124331    1.169011
   12.100000    1.057525    1.085846    1.207428
   12.200000    1.101762    1.105706    1.191978
   12.300000    1.137330    1.122250    1.182594
   12.400000    1.132754    1.106373    1.194978
   12.500000    1.146063    1.081043    1.190261
   13.000000    1.096304    1.147773    1.119626
   13.500000    1.166499    1.114491    1.020988
   14.000000    0.960579    0.938963    0.814745
   14.500000    0.789744    0.787166    0.744687
   15.000000    0.774542    0.751661    0.714673
   15.500000    0.766200    0.828546    0.748746
   16.000000    0.844208    0.877472    0.857283
   16.500000    0.928403    0.946853    0.932479
   17.000000    0.945569    0.938385    0.914567
   17.500000    0.928287    0.899947    0.900618
   18.000000    1.083693    1.101200    1.039345
   18.500000    1.106529    1.083020    1.017995
   19.000000    0.967677    0.954752    0.913223
   19.500000    1.026649    1.111230    1.034359
   20.000000    1.132531    1.213642    1.128722
   20.500000    1.220846    1.228677    1.034321
   21.000000    1.232679    1.319562    1.284732
   21.500000    1.280076    1.296067    1.405858
   22.000000    1.153649    1.565211    1.901410
   22.500000    1.710655    1.690415    1.831130
   23.000000    2.288086    1.805439    1.453963
   23.500000    0.981589    1.038521    1.067053
```

Every transition under 30 eV was moved up by the 1.124 eV that brings the gap to HSE06's, with its dipole kept, and ε₁ was found again. That takes the mean static permittivity from 4.94 to 4.28, with principal values from 4.05 to 4.49.

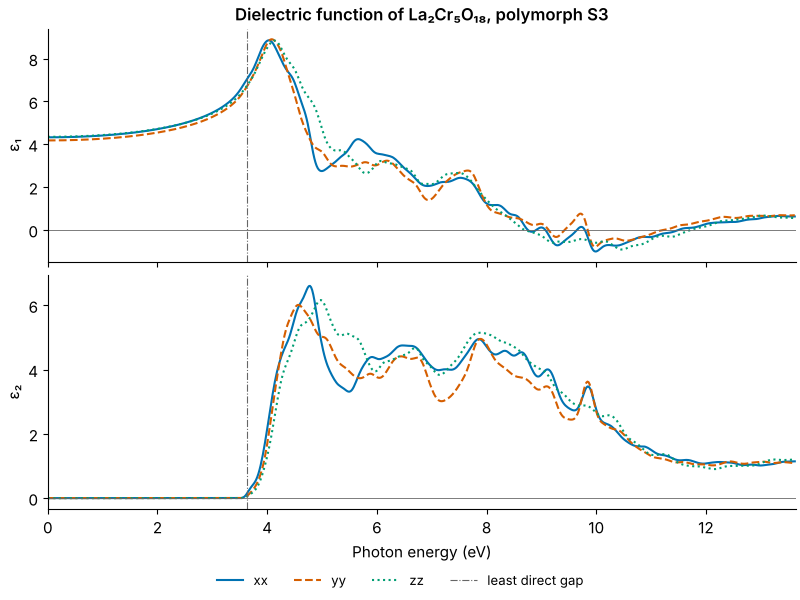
The real (top) and imaginary (bottom) diagonal parts of the dielectric tensor from independent transitions in r²SCAN+rVV10, moved up by 1.12 eV to HSE06's gap, smoothed by 0.05 eV.

The table gives the tensor that results, in the axes above, each value as a mean over 0.02 eV. The complex index is n + ik = √ε, the absorption coefficient is α = 4πk/λ, and the reflectance face on is |(√ε − 1)/(√ε + 1)|². In the table n, k and α are those of the mean of the tensor's diagonal, and R is the mean over its three principal polarisations.

| Energy (eV) | ε₁ xx | ε₁ yy | ε₁ zz | ε₁ xy | ε₁ xz | ε₁ yz | ε₂ xx | ε₂ yy | ε₂ zz | ε₂ xy | ε₂ xz | ε₂ yz | n | k | α (1/µm) | R (%) |
| --- | --- | --- | --- | --- | --- | --- | --- | --- | --- | --- | --- | --- | --- | --- | --- | --- |
| 0.0 | 4.32 | 4.18 | 4.35 | 0.18 | -0.05 | -0.07 | 0.00 | 0.00 | 0.00 | 0.00 | 0.00 | 0.00 | 2.070 | 0.000 | 0.00 | 12.1 |
| 0.5 | 4.34 | 4.20 | 4.37 | 0.18 | -0.05 | -0.08 | 0.00 | 0.00 | 0.00 | 0.00 | 0.00 | 0.00 | 2.074 | 0.000 | 0.00 | 12.2 |
| 1.0 | 4.41 | 4.26 | 4.43 | 0.18 | -0.05 | -0.08 | 0.00 | 0.00 | 0.00 | 0.00 | 0.00 | 0.00 | 2.089 | 0.000 | 0.00 | 12.4 |
| 1.5 | 4.52 | 4.37 | 4.54 | 0.19 | -0.06 | -0.08 | 0.00 | 0.00 | 0.00 | 0.00 | 0.00 | 0.00 | 2.116 | 0.000 | 0.00 | 12.8 |
| 2.0 | 4.71 | 4.55 | 4.72 | 0.19 | -0.06 | -0.09 | 0.00 | 0.00 | 0.00 | 0.00 | 0.00 | 0.00 | 2.158 | 0.000 | 0.00 | 13.4 |
| 2.5 | 4.99 | 4.82 | 4.99 | 0.21 | -0.08 | -0.10 | 0.00 | 0.00 | 0.00 | 0.00 | 0.00 | 0.00 | 2.222 | 0.000 | 0.00 | 14.4 |
| 2.7 | 5.15 | 4.97 | 5.14 | 0.21 | -0.08 | -0.11 | 0.00 | 0.00 | 0.00 | 0.00 | 0.00 | 0.00 | 2.256 | 0.000 | 0.00 | 14.9 |
| 2.8 | 5.25 | 5.06 | 5.23 | 0.22 | -0.09 | -0.12 | 0.00 | 0.00 | 0.00 | 0.00 | 0.00 | 0.00 | 2.276 | 0.000 | 0.00 | 15.2 |
| 2.9 | 5.35 | 5.16 | 5.33 | 0.22 | -0.09 | -0.12 | 0.00 | 0.00 | 0.00 | 0.00 | 0.00 | 0.00 | 2.298 | 0.000 | 0.00 | 15.5 |
| 3.0 | 5.47 | 5.27 | 5.43 | 0.22 | -0.10 | -0.13 | 0.00 | 0.00 | 0.00 | 0.00 | 0.00 | 0.00 | 2.322 | 0.000 | 0.00 | 15.8 |
| 3.1 | 5.61 | 5.40 | 5.56 | 0.23 | -0.11 | -0.14 | 0.00 | 0.00 | 0.00 | 0.00 | 0.00 | 0.00 | 2.350 | 0.000 | 0.00 | 16.2 |
| 3.2 | 5.77 | 5.55 | 5.70 | 0.23 | -0.12 | -0.15 | 0.00 | 0.00 | 0.00 | 0.00 | 0.00 | 0.00 | 2.382 | 0.000 | 0.00 | 16.7 |
| 3.3 | 5.96 | 5.73 | 5.86 | 0.24 | -0.14 | -0.17 | 0.00 | 0.00 | 0.00 | 0.00 | 0.00 | 0.00 | 2.418 | 0.000 | 0.00 | 17.2 |
| 3.4 | 6.19 | 5.94 | 6.06 | 0.25 | -0.16 | -0.19 | 0.00 | 0.00 | 0.00 | 0.00 | 0.00 | 0.00 | 2.462 | 0.000 | 0.00 | 17.8 |
| 3.5 | 6.50 | 6.20 | 6.30 | 0.27 | -0.19 | -0.22 | 0.00 | 0.00 | 0.00 | 0.00 | 0.00 | 0.00 | 2.517 | 0.000 | 0.00 | 18.6 |
| 3.6 | 6.92 | 6.56 | 6.62 | 0.30 | -0.24 | -0.27 | 0.00 | 0.00 | 0.00 | 0.00 | 0.00 | 0.00 | 2.589 | 0.000 | 0.00 | 19.6 |
| 3.7 | 7.29 | 6.99 | 6.98 | 0.29 | -0.28 | -0.32 | 0.35 | 0.17 | 0.13 | 0.08 | -0.07 | -0.07 | 2.663 | 0.041 | 1.54 | 20.6 |
| 3.8 | 7.80 | 7.50 | 7.45 | 0.28 | -0.35 | -0.39 | 0.52 | 0.39 | 0.27 | 0.11 | -0.12 | -0.13 | 2.755 | 0.071 | 2.75 | 21.8 |
| 3.9 | 8.50 | 8.12 | 8.03 | 0.23 | -0.39 | -0.44 | 1.12 | 0.81 | 0.64 | 0.22 | -0.32 | -0.32 | 2.871 | 0.150 | 5.92 | 23.5 |
| 4.0 | 8.89 | 8.77 | 8.51 | -0.01 | -0.22 | -0.29 | 2.13 | 1.62 | 1.27 | 0.24 | -0.48 | -0.53 | 2.967 | 0.282 | 11.44 | 25.0 |
| 4.1 | 8.80 | 8.96 | 8.87 | -0.21 | -0.08 | -0.08 | 3.28 | 2.88 | 2.14 | -0.02 | -0.44 | -0.57 | 3.015 | 0.459 | 19.07 | 26.2 |
| 4.2 | 8.23 | 8.65 | 8.79 | -0.15 | -0.08 | 0.14 | 4.12 | 3.97 | 3.22 | -0.38 | -0.47 | -0.51 | 2.992 | 0.630 | 26.82 | 26.8 |
| 4.3 | 7.69 | 8.04 | 8.25 | 0.22 | 0.10 | 0.25 | 4.62 | 5.01 | 4.00 | -0.66 | -0.57 | -0.31 | 2.931 | 0.775 | 33.77 | 27.1 |
| 4.4 | 7.32 | 7.11 | 7.82 | 0.68 | 0.21 | 0.11 | 4.94 | 5.54 | 4.36 | -0.49 | -0.42 | -0.13 | 2.858 | 0.865 | 38.59 | 27.0 |
| 4.5 | 6.95 | 6.34 | 7.55 | 0.77 | 0.17 | -0.16 | 5.63 | 5.95 | 4.90 | -0.13 | -0.59 | -0.33 | 2.811 | 0.977 | 44.56 | 27.5 |
| 4.6 | 6.10 | 5.32 | 6.88 | 0.67 | 0.71 | 0.24 | 6.08 | 6.04 | 5.40 | 0.01 | -0.75 | -0.81 | 2.697 | 1.083 | 50.48 | 27.6 |
| 4.7 | 5.48 | 4.66 | 6.34 | 0.66 | 1.25 | 0.88 | 6.36 | 5.78 | 5.43 | 0.09 | -0.05 | -0.42 | 2.601 | 1.127 | 53.67 | 27.3 |
| 4.8 | 4.10 | 4.09 | 6.05 | 0.64 | 0.78 | 0.88 | 6.77 | 5.54 | 5.65 | 0.22 | 0.76 | 0.16 | 2.489 | 1.203 | 58.54 | 27.1 |
| 4.9 | 2.86 | 3.77 | 5.59 | 0.48 | 0.11 | 0.63 | 5.73 | 5.12 | 6.06 | 0.36 | 0.76 | 0.57 | 2.349 | 1.200 | 59.59 | 25.9 |
| 5.0 | 2.70 | 3.69 | 4.68 | 0.24 | -0.26 | 0.19 | 4.71 | 5.01 | 6.22 | 0.22 | 0.44 | 0.74 | 2.254 | 1.179 | 59.74 | 24.7 |
| 5.1 | 2.90 | 3.26 | 3.98 | 0.33 | -0.15 | -0.16 | 4.09 | 4.97 | 5.79 | 0.01 | 0.04 | 0.60 | 2.165 | 1.143 | 59.07 | 23.4 |
| 5.2 | 3.08 | 2.97 | 3.72 | 0.49 | 0.10 | -0.27 | 3.76 | 4.55 | 5.35 | -0.03 | 0.13 | 0.41 | 2.103 | 1.082 | 57.01 | 22.1 |
| 5.3 | 3.33 | 2.97 | 3.70 | 0.66 | -0.05 | -0.36 | 3.50 | 4.21 | 5.03 | 0.09 | 0.33 | 0.31 | 2.090 | 1.015 | 54.54 | 21.0 |
| 5.4 | 3.51 | 3.00 | 3.72 | 0.58 | -0.28 | -0.44 | 3.42 | 4.09 | 5.11 | 0.28 | 0.17 | 0.15 | 2.101 | 1.002 | 54.84 | 20.9 |
| 5.5 | 3.81 | 2.93 | 3.38 | 0.50 | -0.17 | -0.35 | 3.25 | 3.94 | 5.10 | 0.17 | -0.04 | -0.03 | 2.084 | 0.984 | 54.83 | 20.5 |
| 5.6 | 4.23 | 2.99 | 3.19 | 0.68 | -0.04 | -0.26 | 3.52 | 3.77 | 5.02 | 0.17 | 0.01 | 0.02 | 2.103 | 0.975 | 55.36 | 20.7 |
| 5.7 | 4.23 | 3.10 | 2.78 | 0.71 | -0.01 | -0.36 | 3.98 | 3.71 | 4.88 | 0.35 | 0.12 | 0.05 | 2.092 | 1.002 | 57.86 | 21.0 |
| 5.8 | 4.06 | 3.19 | 2.61 | 0.69 | -0.16 | -0.45 | 4.24 | 3.81 | 4.39 | 0.43 | 0.28 | -0.09 | 2.072 | 1.001 | 58.86 | 20.8 |
| 5.9 | 3.75 | 3.04 | 2.76 | 0.69 | -0.46 | -0.41 | 4.44 | 3.90 | 4.01 | 0.54 | 0.19 | -0.23 | 2.048 | 1.005 | 60.07 | 20.5 |
| 6.0 | 3.54 | 3.00 | 3.15 | 0.67 | -0.58 | -0.33 | 4.32 | 3.74 | 3.91 | 0.68 | -0.16 | -0.33 | 2.045 | 0.975 | 59.32 | 19.9 |
| 6.1 | 3.54 | 3.18 | 3.24 | 0.58 | -0.39 | -0.29 | 4.35 | 3.75 | 4.22 | 0.86 | -0.49 | -0.37 | 2.073 | 0.990 | 61.21 | 20.2 |
| 6.2 | 3.46 | 3.26 | 3.10 | 0.36 | -0.02 | -0.19 | 4.42 | 4.00 | 4.26 | 0.99 | -0.59 | -0.54 | 2.076 | 1.017 | 63.93 | 20.6 |
| 6.3 | 3.40 | 3.08 | 3.10 | 0.10 | 0.21 | 0.06 | 4.59 | 4.30 | 4.32 | 1.03 | -0.35 | -0.57 | 2.078 | 1.060 | 67.65 | 21.4 |
| 6.4 | 3.15 | 2.79 | 3.00 | -0.20 | 0.15 | 0.26 | 4.74 | 4.41 | 4.41 | 0.94 | -0.22 | -0.48 | 2.049 | 1.103 | 71.57 | 22.0 |
| 6.5 | 2.87 | 2.50 | 2.88 | -0.44 | 0.19 | 0.43 | 4.75 | 4.40 | 4.45 | 0.71 | -0.25 | -0.25 | 2.007 | 1.130 | 74.46 | 22.4 |
| 6.6 | 2.68 | 2.33 | 2.84 | -0.59 | 0.35 | 0.37 | 4.74 | 4.32 | 4.54 | 0.34 | -0.17 | 0.03 | 1.981 | 1.144 | 76.55 | 22.6 |
| 6.7 | 2.40 | 2.17 | 2.53 | -0.46 | 0.35 | 0.18 | 4.72 | 4.36 | 4.74 | -0.20 | 0.10 | 0.16 | 1.942 | 1.186 | 80.56 | 22.9 |
| 6.8 | 2.13 | 1.73 | 2.11 | 0.15 | 0.13 | 0.02 | 4.53 | 4.37 | 4.45 | -0.42 | 0.17 | 0.12 | 1.853 | 1.201 | 82.79 | 22.6 |
| 6.9 | 2.04 | 1.37 | 2.17 | 0.53 | 0.06 | -0.01 | 4.27 | 3.90 | 4.20 | -0.13 | 0.11 | 0.11 | 1.786 | 1.154 | 80.70 | 21.7 |
| 7.0 | 2.06 | 1.42 | 2.11 | 0.65 | 0.05 | -0.15 | 4.08 | 3.38 | 4.07 | 0.11 | 0.08 | 0.07 | 1.751 | 1.097 | 77.83 | 20.5 |
| 7.1 | 2.17 | 1.73 | 2.24 | 0.72 | 0.05 | -0.13 | 3.96 | 3.05 | 3.83 | 0.36 | 0.09 | -0.07 | 1.761 | 1.027 | 73.88 | 19.0 |
| 7.2 | 2.25 | 2.09 | 2.51 | 0.63 | 0.02 | -0.08 | 4.01 | 3.00 | 3.84 | 0.62 | 0.14 | -0.03 | 1.811 | 0.999 | 72.89 | 18.5 |
| 7.3 | 2.23 | 2.34 | 2.63 | 0.46 | -0.09 | -0.16 | 4.00 | 3.10 | 4.05 | 0.73 | 0.14 | -0.06 | 1.847 | 1.006 | 74.41 | 18.8 |
| 7.4 | 2.33 | 2.55 | 2.64 | 0.33 | -0.11 | -0.12 | 3.99 | 3.26 | 4.21 | 0.79 | 0.04 | -0.14 | 1.881 | 1.016 | 76.17 | 19.2 |
| 7.5 | 2.45 | 2.68 | 2.68 | 0.15 | -0.07 | -0.07 | 4.16 | 3.51 | 4.40 | 0.77 | 0.05 | -0.10 | 1.923 | 1.046 | 79.53 | 20.0 |
| 7.6 | 2.40 | 2.75 | 2.60 | 0.12 | -0.13 | -0.16 | 4.40 | 3.79 | 4.72 | 0.63 | 0.10 | -0.08 | 1.949 | 1.104 | 85.03 | 21.3 |
| 7.7 | 2.30 | 2.80 | 2.36 | 0.18 | -0.24 | -0.17 | 4.64 | 4.24 | 4.98 | 0.63 | 0.01 | -0.22 | 1.966 | 1.175 | 91.71 | 22.7 |
| 7.8 | 2.00 | 2.41 | 2.01 | 0.21 | -0.19 | -0.11 | 4.93 | 4.85 | 5.14 | 0.67 | -0.13 | -0.25 | 1.944 | 1.279 | 101.14 | 24.5 |
| 7.9 | 1.51 | 1.70 | 1.68 | 0.21 | -0.13 | -0.08 | 4.96 | 4.99 | 5.15 | 0.82 | -0.13 | -0.35 | 1.861 | 1.353 | 108.31 | 25.5 |
| 8.0 | 1.20 | 1.16 | 1.41 | -0.01 | -0.10 | 0.10 | 4.71 | 4.80 | 5.12 | 0.90 | -0.18 | -0.39 | 1.774 | 1.375 | 111.48 | 25.7 |
| 8.1 | 1.14 | 0.86 | 1.14 | -0.12 | 0.00 | 0.26 | 4.49 | 4.44 | 5.06 | 0.71 | -0.15 | -0.26 | 1.707 | 1.366 | 112.15 | 25.6 |
| 8.2 | 1.18 | 0.80 | 0.92 | 0.00 | -0.04 | 0.24 | 4.46 | 4.20 | 4.94 | 0.66 | -0.04 | -0.06 | 1.674 | 1.355 | 112.60 | 25.4 |
| 8.3 | 1.06 | 0.71 | 0.78 | 0.05 | -0.15 | 0.12 | 4.60 | 4.09 | 4.85 | 0.74 | -0.07 | 0.01 | 1.650 | 1.368 | 115.04 | 25.7 |
| 8.4 | 0.76 | 0.59 | 0.57 | 0.04 | -0.18 | 0.03 | 4.55 | 3.96 | 4.81 | 0.85 | -0.19 | 0.02 | 1.601 | 1.386 | 118.03 | 26.1 |
| 8.5 | 0.71 | 0.56 | 0.38 | -0.02 | -0.07 | -0.04 | 4.39 | 3.80 | 4.71 | 0.99 | -0.30 | -0.03 | 1.563 | 1.375 | 118.49 | 25.8 |
| 8.6 | 0.60 | 0.53 | 0.15 | -0.25 | 0.01 | -0.08 | 4.55 | 3.76 | 4.60 | 1.15 | -0.22 | -0.04 | 1.542 | 1.396 | 121.69 | 26.1 |
| 8.7 | 0.14 | 0.41 | -0.03 | -0.57 | -0.06 | -0.17 | 4.51 | 3.74 | 4.37 | 1.07 | -0.25 | -0.15 | 1.480 | 1.421 | 125.27 | 27.0 |
| 8.8 | -0.12 | 0.25 | -0.08 | -0.71 | 0.02 | -0.08 | 4.11 | 3.60 | 4.21 | 0.81 | -0.37 | -0.34 | 1.413 | 1.407 | 125.45 | 27.2 |
| 8.9 | -0.03 | 0.21 | -0.17 | -0.61 | 0.17 | 0.10 | 3.76 | 3.38 | 4.08 | 0.63 | -0.35 | -0.33 | 1.369 | 1.367 | 123.35 | 26.4 |
| 9.0 | 0.17 | 0.33 | -0.25 | -0.58 | 0.23 | 0.17 | 3.82 | 3.39 | 4.00 | 0.72 | -0.29 | -0.25 | 1.382 | 1.352 | 123.32 | 25.9 |
| 9.1 | -0.07 | 0.12 | -0.47 | -0.71 | 0.30 | 0.19 | 4.05 | 3.52 | 3.90 | 0.68 | -0.23 | -0.18 | 1.358 | 1.408 | 129.88 | 27.7 |
| 9.2 | -0.58 | -0.26 | -0.63 | -0.71 | 0.32 | 0.21 | 3.89 | 3.34 | 3.58 | 0.61 | -0.12 | -0.11 | 1.254 | 1.436 | 133.92 | 29.4 |
| 9.3 | -0.77 | -0.37 | -0.53 | -0.83 | 0.28 | 0.12 | 3.32 | 2.80 | 3.34 | 0.68 | -0.07 | -0.05 | 1.149 | 1.371 | 129.20 | 28.6 |
| 9.4 | -0.55 | -0.05 | -0.55 | -1.07 | 0.26 | 0.09 | 2.93 | 2.50 | 3.27 | 0.55 | -0.06 | -0.14 | 1.126 | 1.286 | 122.57 | 26.8 |
| 9.5 | -0.35 | 0.18 | -0.58 | -1.17 | 0.30 | 0.15 | 2.80 | 2.45 | 3.06 | 0.29 | -0.05 | -0.15 | 1.125 | 1.230 | 118.47 | 26.3 |
| 9.6 | -0.15 | 0.44 | -0.50 | -1.20 | 0.33 | 0.18 | 2.70 | 2.43 | 2.92 | 0.09 | 0.04 | -0.15 | 1.144 | 1.173 | 114.18 | 25.4 |
| 9.7 | 0.17 | 0.84 | -0.42 | -1.33 | 0.25 | 0.22 | 2.85 | 2.76 | 2.86 | -0.24 | 0.12 | -0.10 | 1.231 | 1.147 | 112.76 | 25.1 |
| 9.8 | 0.06 | 0.53 | -0.44 | -1.04 | 0.23 | 0.16 | 3.45 | 3.65 | 2.90 | -0.94 | 0.12 | -0.08 | 1.300 | 1.282 | 127.35 | 27.6 |
| 9.9 | -0.83 | -0.65 | -0.56 | -0.05 | 0.16 | 0.24 | 3.47 | 3.54 | 2.82 | -0.93 | 0.15 | -0.18 | 1.155 | 1.419 | 142.39 | 30.9 |
| 10.0 | -1.07 | -0.83 | -0.62 | 0.12 | 0.15 | 0.39 | 2.70 | 2.60 | 2.65 | -0.15 | 0.10 | -0.06 | 0.985 | 1.345 | 136.37 | 31.6 |
| 10.1 | -0.81 | -0.53 | -0.53 | -0.20 | 0.18 | 0.36 | 2.37 | 2.34 | 2.52 | 0.02 | 0.14 | 0.11 | 0.966 | 1.248 | 127.73 | 29.2 |
| 10.2 | -0.69 | -0.47 | -0.53 | -0.28 | 0.13 | 0.28 | 2.31 | 2.24 | 2.59 | -0.03 | 0.19 | 0.21 | 0.970 | 1.226 | 126.76 | 28.6 |
| 10.3 | -0.73 | -0.39 | -0.71 | -0.31 | 0.08 | 0.15 | 2.22 | 2.14 | 2.55 | -0.04 | 0.20 | 0.27 | 0.942 | 1.224 | 127.75 | 29.0 |
| 10.4 | -0.74 | -0.41 | -0.89 | -0.32 | 0.00 | 0.02 | 2.02 | 2.13 | 2.37 | -0.09 | 0.18 | 0.23 | 0.893 | 1.216 | 128.18 | 29.9 |
| 10.5 | -0.65 | -0.51 | -0.93 | -0.27 | 0.01 | -0.01 | 1.83 | 1.99 | 2.05 | -0.08 | 0.09 | 0.13 | 0.830 | 1.177 | 125.31 | 30.1 |
| 10.6 | -0.55 | -0.50 | -0.80 | -0.30 | 0.08 | 0.02 | 1.71 | 1.78 | 1.84 | -0.04 | 0.09 | 0.10 | 0.796 | 1.117 | 119.99 | 29.1 |
| 10.7 | -0.43 | -0.43 | -0.72 | -0.37 | 0.09 | 0.00 | 1.62 | 1.63 | 1.75 | -0.07 | 0.17 | 0.13 | 0.781 | 1.067 | 115.67 | 28.2 |
| 10.8 | -0.32 | -0.35 | -0.70 | -0.38 | -0.01 | -0.06 | 1.61 | 1.51 | 1.62 | -0.19 | 0.21 | 0.10 | 0.771 | 1.025 | 112.15 | 27.5 |
| 10.9 | -0.33 | -0.28 | -0.61 | -0.27 | -0.07 | -0.07 | 1.61 | 1.42 | 1.45 | -0.29 | 0.14 | 0.05 | 0.754 | 0.989 | 109.25 | 26.8 |
| 11.0 | -0.34 | -0.20 | -0.45 | -0.15 | -0.04 | -0.05 | 1.50 | 1.30 | 1.34 | -0.28 | 0.12 | 0.01 | 0.738 | 0.935 | 104.25 | 24.9 |
| 11.1 | -0.27 | -0.08 | -0.31 | -0.06 | -0.06 | -0.04 | 1.38 | 1.25 | 1.34 | -0.20 | 0.14 | 0.00 | 0.749 | 0.884 | 99.46 | 22.1 |
| 11.2 | -0.17 | -0.01 | -0.27 | -0.05 | -0.12 | -0.04 | 1.34 | 1.24 | 1.37 | -0.11 | 0.11 | -0.01 | 0.766 | 0.858 | 97.44 | 20.5 |
| 11.3 | -0.15 | 0.03 | -0.30 | -0.10 | -0.15 | -0.03 | 1.31 | 1.19 | 1.36 | -0.06 | 0.03 | -0.05 | 0.760 | 0.847 | 97.00 | 20.4 |
| 11.4 | -0.10 | 0.10 | -0.34 | -0.11 | -0.07 | 0.01 | 1.23 | 1.12 | 1.22 | -0.09 | -0.04 | -0.05 | 0.736 | 0.809 | 93.48 | 20.0 |
| 11.5 | 0.00 | 0.21 | -0.23 | -0.10 | -0.01 | 0.01 | 1.17 | 1.11 | 1.08 | -0.08 | 0.00 | -0.03 | 0.746 | 0.750 | 87.45 | 17.8 |
| 11.6 | 0.09 | 0.24 | -0.12 | -0.10 | -0.02 | 0.01 | 1.19 | 1.13 | 1.03 | -0.08 | 0.04 | -0.06 | 0.771 | 0.725 | 85.24 | 16.2 |
| 11.7 | 0.09 | 0.26 | -0.02 | -0.08 | -0.05 | 0.05 | 1.19 | 1.08 | 1.00 | -0.07 | 0.03 | -0.06 | 0.776 | 0.702 | 83.25 | 15.1 |
| 11.8 | 0.12 | 0.33 | 0.06 | -0.09 | -0.05 | 0.07 | 1.13 | 1.05 | 0.99 | -0.05 | 0.01 | -0.05 | 0.787 | 0.670 | 80.12 | 13.8 |
| 11.9 | 0.19 | 0.39 | 0.11 | -0.10 | -0.04 | 0.08 | 1.07 | 1.06 | 0.99 | -0.03 | 0.00 | -0.02 | 0.804 | 0.646 | 77.87 | 12.7 |
| 12.0 | 0.28 | 0.42 | 0.16 | -0.12 | -0.03 | 0.07 | 1.07 | 1.04 | 0.95 | -0.05 | 0.00 | -0.01 | 0.822 | 0.621 | 75.55 | 11.7 |
| 12.1 | 0.33 | 0.48 | 0.24 | -0.10 | -0.04 | 0.09 | 1.11 | 1.01 | 0.91 | -0.08 | 0.01 | 0.00 | 0.841 | 0.600 | 73.63 | 10.6 |
| 12.2 | 0.35 | 0.56 | 0.35 | -0.08 | -0.05 | 0.10 | 1.12 | 1.03 | 0.90 | -0.07 | -0.02 | 0.03 | 0.872 | 0.583 | 72.10 | 9.5 |
| 12.3 | 0.35 | 0.62 | 0.43 | -0.08 | -0.02 | 0.08 | 1.12 | 1.08 | 0.96 | -0.07 | -0.03 | 0.06 | 0.900 | 0.587 | 73.16 | 9.2 |
| 12.4 | 0.37 | 0.60 | 0.44 | -0.07 | -0.01 | 0.05 | 1.11 | 1.15 | 1.00 | -0.07 | -0.01 | 0.06 | 0.909 | 0.597 | 75.08 | 9.3 |
| 12.5 | 0.37 | 0.56 | 0.46 | -0.06 | -0.02 | 0.03 | 1.10 | 1.14 | 1.00 | -0.07 | -0.02 | 0.06 | 0.904 | 0.597 | 75.67 | 9.3 |
| 12.6 | 0.39 | 0.56 | 0.49 | -0.05 | 0.00 | 0.02 | 1.04 | 1.09 | 1.01 | -0.07 | -0.03 | 0.05 | 0.903 | 0.579 | 73.88 | 8.8 |
| 12.7 | 0.45 | 0.62 | 0.52 | -0.03 | 0.02 | 0.03 | 1.02 | 1.06 | 1.01 | -0.07 | -0.03 | 0.05 | 0.919 | 0.561 | 72.21 | 8.1 |
| 12.8 | 0.50 | 0.66 | 0.56 | 0.00 | 0.03 | 0.02 | 1.04 | 1.09 | 1.01 | -0.05 | -0.01 | 0.06 | 0.940 | 0.557 | 72.32 | 7.8 |
| 12.9 | 0.49 | 0.66 | 0.62 | -0.03 | 0.03 | 0.01 | 1.04 | 1.12 | 1.02 | -0.01 | 0.01 | 0.07 | 0.949 | 0.558 | 72.90 | 7.7 |
| 13.0 | 0.55 | 0.67 | 0.67 | -0.06 | 0.02 | -0.02 | 1.01 | 1.13 | 1.08 | -0.04 | 0.02 | 0.07 | 0.968 | 0.553 | 72.92 | 7.4 |
| 13.1 | 0.60 | 0.64 | 0.66 | -0.01 | 0.02 | -0.03 | 1.04 | 1.13 | 1.16 | -0.07 | 0.03 | 0.07 | 0.978 | 0.568 | 75.37 | 7.6 |
| 13.2 | 0.62 | 0.65 | 0.63 | 0.01 | 0.01 | -0.07 | 1.05 | 1.09 | 1.20 | -0.03 | 0.05 | 0.07 | 0.979 | 0.569 | 76.19 | 7.7 |
| 13.3 | 0.66 | 0.69 | 0.58 | 0.02 | -0.02 | -0.08 | 1.09 | 1.10 | 1.20 | -0.02 | 0.06 | 0.02 | 0.985 | 0.573 | 77.20 | 7.7 |
| 13.4 | 0.64 | 0.68 | 0.58 | 0.03 | -0.04 | -0.06 | 1.14 | 1.12 | 1.18 | 0.00 | 0.05 | 0.00 | 0.986 | 0.581 | 78.97 | 7.9 |
| 13.5 | 0.63 | 0.67 | 0.58 | 0.03 | -0.06 | -0.05 | 1.13 | 1.11 | 1.19 | 0.02 | 0.03 | -0.01 | 0.982 | 0.584 | 79.86 | 8.0 |
| 13.6 | 0.63 | 0.68 | 0.55 | 0.03 | -0.07 | -0.04 | 1.14 | 1.09 | 1.20 | 0.05 | 0.00 | -0.01 | 0.979 | 0.583 | 80.39 | 8.1 |
| 14.0 | 0.60 | 0.70 | 0.47 | -0.06 | -0.01 | -0.05 | 1.09 | 1.13 | 1.17 | 0.10 | -0.03 | -0.04 | 0.966 | 0.587 | 83.28 | 8.3 |
| 14.5 | 0.63 | 0.64 | 0.44 | -0.11 | 0.06 | -0.01 | 1.12 | 1.11 | 1.07 | 0.06 | -0.05 | -0.10 | 0.951 | 0.578 | 85.01 | 8.3 |
| 15.0 | 0.50 | 0.58 | 0.42 | -0.12 | 0.03 | 0.06 | 0.97 | 0.96 | 0.89 | -0.02 | 0.02 | -0.08 | 0.884 | 0.533 | 81.02 | 7.9 |
| 15.5 | 0.56 | 0.65 | 0.60 | -0.06 | 0.01 | 0.06 | 0.84 | 0.82 | 0.75 | 0.00 | -0.01 | -0.01 | 0.896 | 0.448 | 70.34 | 5.6 |
| 16.0 | 0.70 | 0.78 | 0.72 | -0.09 | 0.01 | 0.06 | 0.76 | 0.76 | 0.70 | 0.01 | 0.02 | -0.01 | 0.943 | 0.393 | 63.72 | 4.1 |
| 16.5 | 0.79 | 0.94 | 0.85 | -0.08 | 0.00 | 0.03 | 0.78 | 0.81 | 0.74 | -0.04 | 0.04 | 0.01 | 1.004 | 0.386 | 64.52 | 3.6 |
| 17.0 | 0.94 | 0.99 | 0.93 | -0.05 | -0.02 | -0.01 | 0.81 | 0.84 | 0.78 | 0.01 | 0.02 | -0.02 | 1.050 | 0.386 | 66.45 | 3.5 |
| 17.5 | 0.95 | 0.95 | 0.96 | -0.10 | -0.02 | 0.05 | 0.90 | 0.94 | 0.89 | 0.03 | 0.00 | -0.01 | 1.065 | 0.426 | 75.60 | 4.2 |
| 18.0 | 0.93 | 0.97 | 0.89 | -0.09 | -0.05 | 0.04 | 0.96 | 0.91 | 0.94 | -0.03 | 0.01 | 0.03 | 1.062 | 0.441 | 80.54 | 4.5 |
| 18.5 | 0.92 | 0.97 | 0.90 | -0.06 | -0.02 | 0.02 | 0.93 | 0.91 | 0.91 | -0.04 | 0.01 | 0.01 | 1.058 | 0.434 | 81.31 | 4.3 |
| 19.0 | 1.03 | 1.11 | 0.99 | -0.07 | -0.05 | 0.01 | 1.01 | 1.01 | 0.98 | 0.00 | -0.02 | 0.02 | 1.115 | 0.450 | 86.58 | 4.6 |
| 19.5 | 0.86 | 0.90 | 0.86 | -0.09 | -0.01 | 0.01 | 1.18 | 1.12 | 1.04 | -0.03 | -0.05 | -0.02 | 1.069 | 0.520 | 102.80 | 6.1 |
| 20.0 | 0.80 | 0.85 | 0.86 | -0.08 | 0.01 | 0.05 | 0.98 | 1.02 | 0.92 | -0.01 | -0.02 | -0.03 | 1.030 | 0.472 | 95.61 | 5.2 |
| 20.5 | 0.88 | 1.03 | 0.94 | -0.07 | 0.02 | 0.01 | 1.10 | 1.06 | 1.02 | -0.04 | -0.01 | 0.01 | 1.090 | 0.486 | 100.89 | 5.3 |
| 21.0 | 1.00 | 1.06 | 1.01 | -0.17 | 0.06 | 0.05 | 1.02 | 1.12 | 1.04 | -0.12 | -0.03 | 0.03 | 1.117 | 0.474 | 100.84 | 5.2 |
| 21.5 | 0.89 | 0.87 | 0.93 | 0.03 | 0.01 | -0.01 | 1.18 | 1.23 | 1.03 | -0.14 | -0.06 | 0.08 | 1.085 | 0.528 | 115.04 | 6.2 |
| 22.0 | 0.65 | 0.75 | 0.82 | 0.02 | -0.05 | -0.08 | 1.39 | 1.72 | 1.72 | -0.26 | -0.05 | 0.00 | 1.121 | 0.718 | 160.09 | 10.6 |
| 22.5 | 0.55 | 0.90 | 0.88 | 0.07 | -0.07 | 0.26 | 1.47 | 1.20 | 1.54 | -0.17 | 0.27 | 0.09 | 1.091 | 0.644 | 146.86 | 9.1 |
| 23.0 | 0.52 | 0.66 | 1.23 | 0.43 | -0.03 | 0.18 | 1.26 | 1.62 | 1.39 | -0.02 | -0.11 | 0.20 | 1.105 | 0.644 | 150.04 | 10.0 |
| 23.5 | 0.76 | 0.52 | 0.18 | 0.06 | -0.05 | -0.13 | 1.56 | 1.70 | 1.83 | 0.16 | -0.08 | 0.05 | 1.061 | 0.799 | 190.37 | 13.4 |
| 24.0 | 0.52 | -0.08 | -0.28 | -0.08 | 0.05 | -0.13 | 2.13 | 1.86 | 1.76 | 0.01 | -0.15 | -0.22 | 0.993 | 0.966 | 234.91 | 20.0 |
| 24.5 | -0.56 | -0.54 | -0.26 | -0.04 | 0.12 | 0.17 | 1.14 | 1.19 | 1.10 | 0.01 | -0.01 | 0.07 | 0.623 | 0.917 | 227.75 | 28.4 |
| 25.0 | -0.38 | -0.42 | -0.28 | 0.07 | 0.01 | -0.01 | 0.94 | 0.82 | 0.94 | -0.04 | 0.11 | -0.01 | 0.550 | 0.814 | 206.37 | 28.5 |

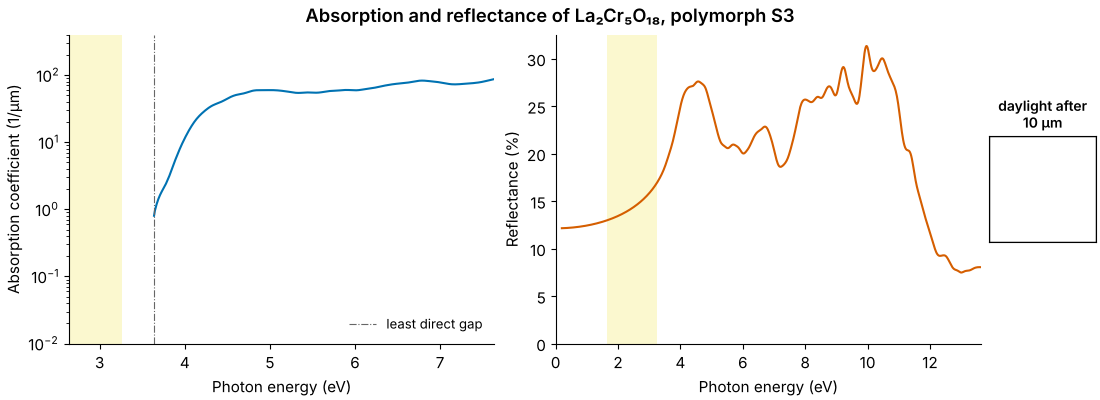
The absorption coefficient of the mean permittivity (left), and the reflectance face on as a mean over polarisations, smoothed by 0.05 eV (middle), moved up by 1.12 eV to HSE06's gap. Yellow marks the visible range. The square is the colour of daylight after 10 µm of the crystal, with no loss to reflection.

Daylight that has passed 10 µm of the crystal has the CIELAB coordinates L* 100, a* 0, b* 0, which is colourless. With no shift it has L* 98, a* -24, b* 116, which is yellow. Daylight and the eye are the CIE's standards, D65 and the observer of 1931. Excitons, which are left out, absorb below the gap, and so could colour it.

These are the most prominent peaks of the mean ε₂ between bands below 14 eV, after smoothing by 0.1 eV. The shares are those of the transitions within 0.25 eV of each, by the shells on which they start and end.

| Energy (eV) | ε₂ | Largest shares |
| --- | --- | --- |
| 4.74 | 5.86 | O p → Cr d 64% and O p → O p 27% |
| 6.62 | 4.55 | O p → Cr d 51% and O p → O p 24% |
| 7.90 | 4.93 | O p → Cr d 42%, O p → O p 20% and O p → La f 12% |

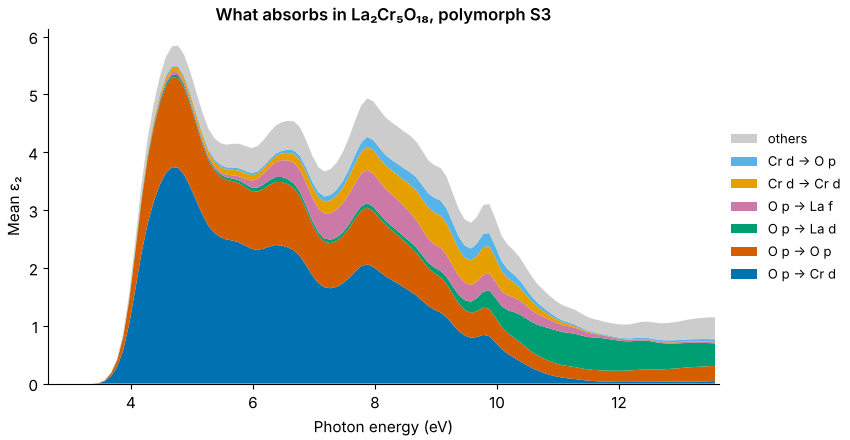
The mean ε₂, moved up by 1.12 eV to HSE06's gap, smoothed by 0.1 eV and split by the shells on which its transitions start and end. The shares are those at the coarser mesh's points, by the states' weights in the atoms' spheres.

#### Energy loss and films

A fast electron loses energy in proportion to −Im(1/ε), which peaks at a plasmon, where ε₁ passes through zero. A peak at which ε₁ stays far from zero comes from transitions between bands, and the main plasmon can lie above the range shown. Local fields, which are left out, move such peaks, and transitions above 30 eV count here only by their static part. The curve is highest near the end of its range, and isn't reliable there, since local fields can damp such a rise strongly and the calculated bands are running out.

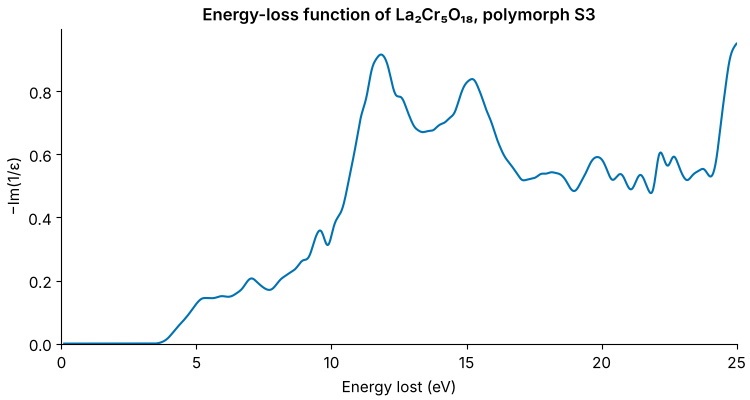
The loss function of the mean permittivity, as fast electrons would see it at small angles, moved up by 1.12 eV to HSE06's gap, smoothed by 0.1 eV.

| Peak (eV) | −Im(1/ε) | ε₁ there | ε₂ there |
| --- | --- | --- | --- |
| 11.84 | 0.92 | 0.20 | 1.05 |
| 15.20 | 0.84 | 0.52 | 0.88 |
| 19.84 | 0.59 | 0.83 | 1.01 |

A free-standing film of thickness d passes the share |(1 − r²) e^(iδ) / (1 − r² e^(2iδ))|² of the light, with r = (√ε − 1)/(√ε + 1) and δ = 2π √ε d/λ. The table gives it in %, for the mean permittivity.

| Wavelength (nm) | 50 nm | 200 nm | 1000 nm |
| --- | --- | --- | --- |
| 193 | 2.1 | 0.0 | 0.0 |
| 248 | 3.7 | 0.0 | 0.0 |
| 355 | 58.6 | 77.6 | 80.9 |
| 405 | 53.8 | 61.5 | 52.9 |
| 486 | 56.2 | 83.7 | 82.1 |
| 589 | 62.1 | 58.0 | 62.2 |
| 656 | 65.9 | 67.5 | 59.1 |
| 1064 | 81.9 | 80.0 | 97.9 |
| 1550 | 90.3 | 61.2 | 69.2 |
| 2500 | 96.0 | 67.9 | 67.2 |

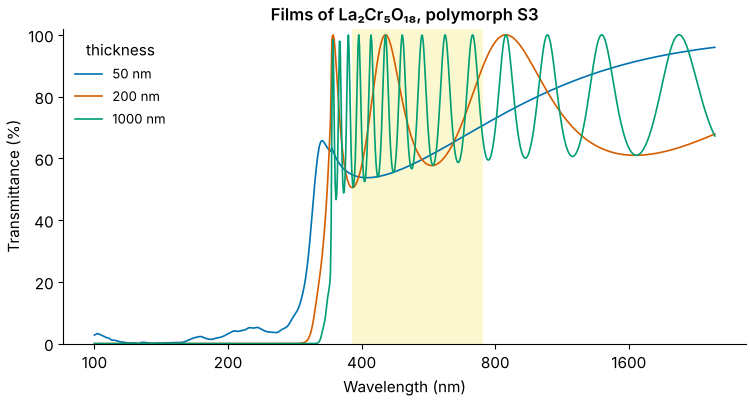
The transmittance of free-standing films of fine grains, with their interference fringes, moved up by 1.12 eV to HSE06's gap. Yellow marks the visible range.

#### Refractive index

Under the gap the principal indices are the roots of the tensor's eigenvalues, and the birefringence is the greatest less the least. The lattice's part, which lowers the index in the infrared, is left out.

| Wavelength (nm) | Least | Middle | Greatest | Mean | Birefringence |
| --- | --- | --- | --- | --- | --- |
| 355 | 2.445 | 2.485 | 2.604 | 2.511 | 0.159 |
| 405 | 2.279 | 2.329 | 2.407 | 2.338 | 0.129 |
| 486 | 2.171 | 2.228 | 2.289 | 2.229 | 0.119 |
| 589 | 2.111 | 2.170 | 2.225 | 2.169 | 0.114 |
| 656 | 2.089 | 2.149 | 2.202 | 2.147 | 0.112 |
| 1064 | 2.040 | 2.101 | 2.148 | 2.096 | 0.108 |
| 1550 | 2.026 | 2.087 | 2.133 | 2.082 | 0.107 |
| 2500 | 2.018 | 2.079 | 2.124 | 2.074 | 0.106 |
| 5000 | 2.015 | 2.076 | 2.121 | 2.070 | 0.106 |

The Abbe number is (n₅₈₉ − 1)/(n₄₈₆ − n₆₅₆) = 1.1687/0.08248 = 14. Infrared phonons and excitons, which are missing, would both lower it.

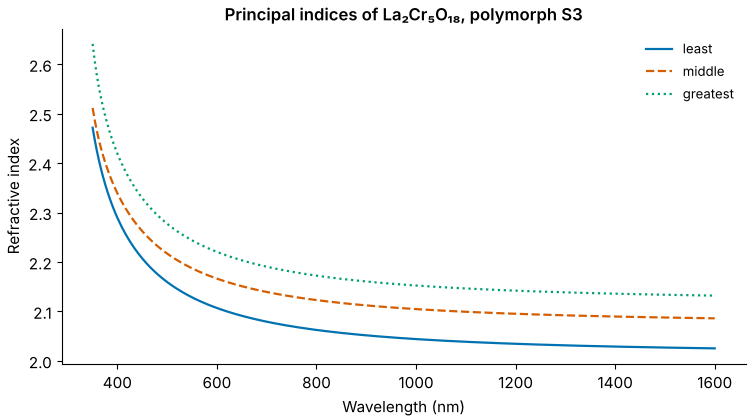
The three principal refractive indices where the crystal doesn't absorb by direct transitions, moved up by 1.12 eV to HSE06's gap. The lattice's part is left out.

Up to 2.73 eV the mean permittivity fits Sellmeier's form n² = 2.3027 + 1.9813 λ²/(λ² − 0.06090), with λ in µm, and misses by 4.5e-04 as a root mean square. From it come the group index, n − λ dn/dλ, and the dispersion of the group velocity, λ³/(2πc²) d²n/dλ². The lattice's part, which turns the dispersion negative in the infrared, is left out.

| Wavelength (nm) | Index | Group index | Dispersion (fs²/mm) |
| --- | --- | --- | --- |
| 486 | 2.230 | 2.646 | 1504 |
| 589 | 2.169 | 2.405 | 921 |
| 656 | 2.147 | 2.324 | 736 |
| 1064 | 2.097 | 2.154 | 342 |
| 1550 | 2.082 | 2.108 | 215 |
| 2500 | 2.074 | 2.084 | 127 |

#### Excitons

The gap is indirect, so this is the exciton between the two band edges, and not the one that light makes directly. The band structure's run gave the edges' curvatures along x, y and z, as inverse masses in units of the free electron's: 0.042, 0.073, 0.021 for holes and 0.152, 0.273, 0.115 for electrons. Their means are 0.045 and 0.180, so the reduced mass is μ = 1/(0.045 + 0.180) = 4.438. With the electronic permittivity ε = 4.28, the hydrogen model binds an exciton by 13.606 eV × μ/ε² = 3291 meV, at a radius of 0.529 Å × ε/μ = 0.5 Å. That radius is under 8 Å, the least at which the model is trusted here, so the number only says that the exciton is tightly bound.

#### As a solar absorber

A film of thickness d with a mirror behind it absorbs the share 1 − exp(−2αd) of each energy in the standard spectrum AM1.5G (ASTM G173, 1000 W/m²), which gives its short-circuit current J. Its dark current is taken as the emission of a perfect absorber with its gap of 3.6370 eV, without spin–orbit coupling, at 300 K: J₀ = 2πq (kT)³ (x² + 2x + 2) exp(−x)/(h³c²) = 4.37e-55 mA/cm², with q the electron's charge and x the gap over kT. So a weak edge lowers the current, and isn't allowed to raise the open-circuit voltage, V = kT ln(J/J₀ + 1)/q. The efficiency is the greatest power on the diode's curve, J × V × the fill factor, over the sunlight's. All the sunlight above the gap would give 0.3 mA/cm² and 0.8%, which is Shockley and Queisser's limit. Defects, reflection and transport are left out.

| Thickness (nm) | J (mA/cm²) | Share of the light above the gap (%) | V (V) | Fill factor | Efficiency (%) |
| --- | --- | --- | --- | --- | --- |
| 50 | 0.06 | 24 | 3.163 | 0.953 | 0.2 |
| 100 | 0.10 | 40 | 3.176 | 0.953 | 0.3 |
| 200 | 0.15 | 60 | 3.187 | 0.953 | 0.5 |
| 500 | 0.21 | 85 | 3.196 | 0.953 | 0.6 |
| 1000 | 0.24 | 96 | 3.199 | 0.953 | 0.7 |
| 2000 | 0.25 | 99 | 3.200 | 0.953 | 0.8 |
| 5000 | 0.25 | 99 | 3.200 | 0.953 | 0.8 |

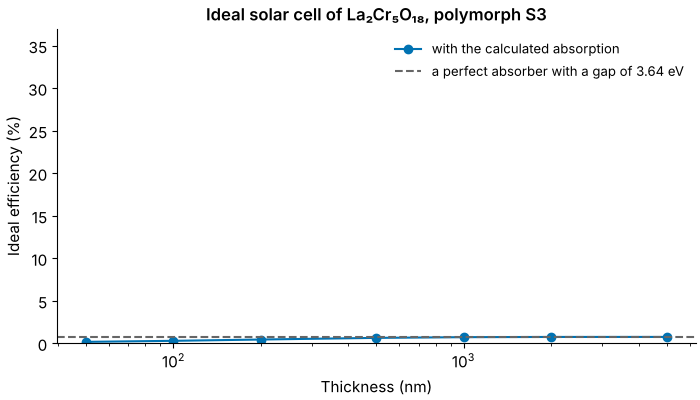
An ideal solar cell's efficiency against the film's thickness, with two passes of the light and a perfect absorber's dark current.

#### Error bars

Each value was found again from the coarser mesh's spectrum, and with the gap raised by its own error bar. Its error bar is the root of the sum of the two changes' squares. That covers the sampling of the Brillouin zone alone. The last column has each value with r²SCAN+rVV10's own gap, and so shows how much it hangs on the functional. Neither covers excitons, local fields or the lattice's motion.

|  | Finer mesh | Coarser mesh | Gap raised by its error bar | ± | With no shift |
| --- | --- | --- | --- | --- | --- |
| Mean electronic permittivity after the shift | 4.283 | 4.284 | 4.272 | 0.011 | 4.942 |
| Least principal permittivity | 4.055 | 4.055 | 4.045 | 0.010 | 4.672 |
| Greatest principal permittivity | 4.492 | 4.492 | 4.480 | 0.012 | 5.200 |
| Mean index at 589 nm | 2.1687 | 2.1687 | 2.1647 | 0.0040 | 2.4536 |
| Birefringence at 589 nm without local fields | 0.1139 | 0.1139 | 0.1136 | 0.0003 | 0.1401 |
| Abbe number | 14.2 | 14.2 | 14.4 | 0.2 | – |
| Energy at which absorption first reaches 1 per µm (eV) | 3.653 | 3.648 | 3.679 | 0.027 | 2.569 |
| Absorption 0.5 eV above the least direct gap (1/µm) | 22.21 | 22.34 | 22.34 | 0.18 | 15.97 |
| Absorption 1 eV above the least direct gap (1/µm) | 51.73 | 51.03 | 52.01 | 0.75 | 38.67 |
| Ideal solar efficiency of a 500 nm film (%) | 0.65 | 0.65 | 0.56 | 0.09 | 10.92 |
| Ideal solar efficiency of a 2 µm film (%) | 0.76 | 0.76 | 0.66 | 0.09 | 12.19 |
| Solar limit of a perfect absorber with the same gap (%) | 0.76 | 0.76 | 0.68 | 0.08 | 12.32 |
| Reflectance at 589 nm (%) | 13.60 | 13.60 | 13.54 | 0.06 | 17.71 |

The error bar of HSE06's gaps is the 0.0234 eV between its two meshes, and covers the mesh alone.

#### Limits

The shift rests on HSE06. Another hybrid can give another gap, which the error bars don't cover.

The exciton's radius is too small for the hydrogen model, so its binding is only a rough size.

Local fields differ between the axes, so they can change the birefringence by far more than its error bar here. A self-consistent response to a field includes them, and this spectrum doesn't.

Gaussians at a few k-points give the absorption just above the edge as separate bumps, and what they spill under the least direct gap is cut from ε₂ but kept in ε₁. So the onset and any thin film's efficiency are rough.



Further known sources of error: the limited number of empty bands.

## Carrier masses of La2Cr5O18 (S3)

The bands are VASP's, in r²SCAN, with a Hubbard U where the polymorph has one.

The values are those of state S3, which stands for the polymorph.

### The bands

The cell, in Å, is the one relaxed in r²SCAN+rVV10, with 50 atoms. Tensors below are in its Cartesian frame, directions in square brackets are the nearest short multiples of its vectors, within 8°, and k-points are fractions of its reciprocal vectors.

```
    8.9408    -0.0002    -0.0039
    0.7070     8.9848     0.0359
    3.5405     3.6197     9.4972
```

The density was found in r²SCAN without spin–orbit coupling, in VASP, with plane waves to 500 eV on a 3×3×3 mesh. rVV10, which serves the forces, is left out.

VASP printed these iterations, with the energy, its change and the residuals:

```
       N       E                     dE             d eps       ncg     rms          rms(c)
DAV:   1    -0.689050369012E+03   -0.68905E+03   -0.55053E+02 12012   0.312E+02    0.586E+01
DAV:   2    -0.617355244903E+03    0.71695E+02   -0.31800E+02 10496   0.281E+02    0.509E+01
DAV:   3    -0.606512699361E+03    0.10843E+02   -0.20871E+02 10880   0.240E+02    0.231E+01
DAV:   4    -0.612720900868E+03   -0.62082E+01   -0.10340E+02 13088   0.824E+01    0.188E+01
DAV:   5    -0.614698349502E+03   -0.19774E+01   -0.24182E+01 12856   0.554E+01    0.146E+01
DAV:   6    -0.615058433104E+03   -0.36008E+00   -0.12758E+01 13137   0.319E+01    0.802E+00
DAV:   7    -0.615279931328E+03   -0.22150E+00   -0.12428E+01 13112   0.360E+01    0.707E+00
DAV:   8    -0.614944582461E+03    0.33535E+00   -0.40384E+00 13395   0.272E+01    0.211E+00
DAV:   9    -0.615028134608E+03   -0.83552E-01   -0.98018E-01 13592   0.938E+00    0.178E+00
DAV:  10    -0.615055324345E+03   -0.27190E-01   -0.40827E-01 13720   0.578E+00    0.126E+00
DAV:  11    -0.615065160225E+03   -0.98359E-02   -0.14442E-01 13040   0.385E+00    0.592E-01
DAV:  12    -0.615075790903E+03   -0.10631E-01   -0.97028E-02 13704   0.275E+00    0.519E-01
DAV:  13    -0.615078268039E+03   -0.24771E-02   -0.39062E-02 13376   0.180E+00    0.398E-01
DAV:  14    -0.615079334561E+03   -0.10665E-02   -0.19296E-02 12856   0.111E+00    0.260E-01
DAV:  15    -0.615080176838E+03   -0.84228E-03   -0.98155E-03 10856   0.717E-01    0.182E-01
DAV:  16    -0.615080951108E+03   -0.77427E-03   -0.59516E-03 10760   0.596E-01    0.932E-02
DAV:  17    -0.615081211010E+03   -0.25990E-03   -0.29796E-03 10032   0.454E-01    0.533E-02
DAV:  18    -0.615081337570E+03   -0.12656E-03   -0.15545E-03  9808   0.314E-01    0.389E-02
DAV:  19    -0.615081409772E+03   -0.72203E-04   -0.69421E-04  8456   0.249E-01    0.240E-02
DAV:  20    -0.615081482975E+03   -0.73203E-04   -0.19590E-04  5904   0.218E-01    0.258E-02
DAV:  21    -0.615081489186E+03   -0.62105E-05   -0.90405E-05  5344   0.181E-01
   1 F= -.61508149E+03 E0= -.61508149E+03  d E =-.213776E-11
```

Transport needs the bands' slopes within a few kT of each edge, which a uniform mesh smooths over where a valley is narrow. So the levels were found on a 6×6×6 mesh. No band bends sharply enough near an edge to need a finer spacing there. The mesh has 112 distinct k-points. 29 valence and 21 conduction bands come within 1.2 eV of the edges, and BoltzTraP2 fitted each by a Fourier series that reaches 105 Å in real space. The density, the levels and the fit took 22304 s on 16 CPUs (AMD EPYC).

These are the levels in eV that VASP returned at those k-points, beginning with the nearest to either edge. V1 is the highest valence level and C1 the lowest conduction level.

| k | V3 | V2 | V1 | C1 | C2 | C3 |
| --- | --- | --- | --- | --- | --- | --- |
| (0, 0, 0.5) | 0.6783 | 0.7965 | 0.8241 | 3.3329 | 3.4058 | 3.5143 |
| (0.167, 0, 0.333) | 0.6744 | 0.7722 | 0.8301 | 3.3556 | 3.4292 | 3.5031 |
| (0.167, 0.167, 0.333) | 0.6746 | 0.7721 | 0.8300 | 3.3624 | 3.4230 | 3.4928 |
| (0.167, 0, 0.167) | 0.6719 | 0.7681 | 0.8281 | 3.3699 | 3.4251 | 3.4880 |
| (0.167, 0.167, 0.5) | 0.6812 | 0.7768 | 0.8277 | 3.3496 | 3.4199 | 3.5115 |
| (0.167, −0.167, 0.333) | 0.6709 | 0.7723 | 0.8276 | 3.3706 | 3.4283 | 3.4988 |
| (0, 0, 0) | 0.6743 | 0.7780 | 0.8267 | 3.3678 | 3.4148 | 3.4601 |
| (0.167, −0.333, 0.333) | 0.6648 | 0.7728 | 0.8265 | 3.3840 | 3.4372 | 3.4786 |
| (0.167, 0.333, 0.333) | 0.6723 | 0.7747 | 0.8264 | 3.3946 | 3.4163 | 3.4590 |
| (0, 0.333, −0.167) | 0.6855 | 0.7898 | 0.8262 | 3.3817 | 3.4074 | 3.4840 |
| (0, 0, 0.167) | 0.6757 | 0.7824 | 0.8261 | 3.3563 | 3.4139 | 3.4718 |
| (0.167, 0.333, 0.5) | 0.6769 | 0.7715 | 0.8261 | 3.3778 | 3.4101 | 3.4768 |
| (0.167, 0.5, 0.167) | 0.6725 | 0.7772 | 0.8261 | 3.3954 | 3.4437 | 3.4726 |
| (0.167, −0.167, 0.167) | 0.6705 | 0.7685 | 0.8261 | 3.3876 | 3.4258 | 3.4818 |
| (0.167, 0, 0.5) | 0.6794 | 0.7796 | 0.8260 | 3.3440 | 3.4263 | 3.5130 |
| (0, 0.167, 0.333) | 0.6762 | 0.7850 | 0.8258 | 3.3523 | 3.4106 | 3.4728 |
| (0, 0.167, −0.333) | 0.6816 | 0.7928 | 0.8255 | 3.3522 | 3.3994 | 3.5040 |
| (0, 0.5, 0) | 0.6860 | 0.7907 | 0.8255 | 3.3810 | 3.4400 | 3.4749 |
| (0, 0.167, 0.167) | 0.6768 | 0.7803 | 0.8254 | 3.3699 | 3.4222 | 3.4466 |
| (0.167, 0.5, 0.333) | 0.6670 | 0.7755 | 0.8254 | 3.3951 | 3.4381 | 3.4576 |
| (0.167, −0.333, 0.167) | 0.6703 | 0.7722 | 0.8254 | 3.3978 | 3.4342 | 3.4828 |
| (0, 0.333, −0.333) | 0.6812 | 0.7903 | 0.8253 | 3.3756 | 3.3937 | 3.4835 |
| (0, 0, 0.333) | 0.6779 | 0.7916 | 0.8249 | 3.3397 | 3.4085 | 3.4983 |
| (0.167, 0.167, 0.167) | 0.6748 | 0.7770 | 0.8247 | 3.3775 | 3.4216 | 3.4712 |
| (0, 0.167, 0.5) | 0.6772 | 0.7934 | 0.8244 | 3.3451 | 3.4010 | 3.4999 |
| (0, 0.333, 0.5) | 0.6754 | 0.7873 | 0.8244 | 3.3733 | 3.3954 | 3.4672 |
| (0, 0.333, 0.333) | 0.6782 | 0.7835 | 0.8241 | 3.3821 | 3.4067 | 3.4487 |
| (0, 0.5, 0.5) | 0.6752 | 0.7844 | 0.8240 | 3.3806 | 3.4064 | 3.4514 |
| (0, 0.167, −0.167) | 0.6814 | 0.7901 | 0.8236 | 3.3689 | 3.4060 | 3.4758 |
| (0, 0.5, 0.167) | 0.6849 | 0.7910 | 0.8236 | 3.3817 | 3.4276 | 3.4686 |
| (0.167, −0.167, 0.5) | 0.6717 | 0.7767 | 0.8233 | 3.3569 | 3.4254 | 3.5021 |
| (0.167, 0.5, 0.5) | 0.6698 | 0.7705 | 0.8232 | 3.3849 | 3.4284 | 3.4584 |
| (0, 0.5, 0.333) | 0.6800 | 0.7876 | 0.8230 | 3.3818 | 3.4115 | 3.4568 |
| (0, 0.167, 0) | 0.6782 | 0.7855 | 0.8227 | 3.3817 | 3.4144 | 3.4517 |
| (0.167, 0.333, 0.167) | 0.6754 | 0.7831 | 0.8226 | 3.4043 | 3.4178 | 3.4568 |
| (0.167, 0.5, 0) | 0.6810 | 0.7771 | 0.8224 | 3.3882 | 3.4339 | 3.4897 |
| (0.167, −0.333, 0.5) | 0.6661 | 0.7730 | 0.8222 | 3.3717 | 3.4352 | 3.4702 |
| (0.167, −0.167, 0) | 0.6742 | 0.7647 | 0.8220 | 3.3833 | 3.4298 | 3.4686 |
| (0.167, 0.333, −0.333) | 0.6881 | 0.7767 | 0.8215 | 3.3719 | 3.4028 | 3.4978 |
| (0.167, 0, 0) | 0.6769 | 0.7711 | 0.8214 | 3.3677 | 3.4271 | 3.4725 |
| (0.167, 0.167, −0.333) | 0.6906 | 0.7843 | 0.8212 | 3.3487 | 3.4157 | 3.5084 |
| (0, 0.333, 0) | 0.6838 | 0.7930 | 0.8211 | 3.3924 | 3.4168 | 3.4643 |
| (0.167, 0, −0.333) | 0.6830 | 0.7846 | 0.8181 | 3.3429 | 3.4251 | 3.5016 |
| (0, 0.333, 0.167) | 0.6819 | 0.7891 | 0.8206 | 3.3997 | 3.4093 | 3.4463 |
| (0.167, 0.333, 0) | 0.6844 | 0.7851 | 0.8205 | 3.3915 | 3.4156 | 3.4714 |
| (0.167, 0.333, −0.167) | 0.6924 | 0.7819 | 0.8198 | 3.3789 | 3.4037 | 3.4964 |
| (0.167, −0.333, 0) | 0.6773 | 0.7718 | 0.8196 | 3.3980 | 3.4252 | 3.4817 |
| (0.167, 0.5, −0.333) | 0.6824 | 0.7695 | 0.8194 | 3.3771 | 3.4225 | 3.4734 |
| (0.333, 0.167, 0.333) | 0.6581 | 0.7622 | 0.8188 | 3.3862 | 3.4459 | 3.5078 |
| (0.333, 0, 0.333) | 0.6619 | 0.7603 | 0.8187 | 3.3856 | 3.4606 | 3.5009 |
| (0.167, −0.333, −0.333) | 0.6768 | 0.7678 | 0.8184 | 3.3684 | 3.4400 | 3.4627 |
| (0.167, −0.167, −0.167) | 0.6787 | 0.7661 | 0.8183 | 3.3639 | 3.4459 | 3.4571 |
| (0.333, 0.167, 0.5) | 0.6679 | 0.7615 | 0.8178 | 3.3772 | 3.4560 | 3.5118 |
| (0.167, 0.5, −0.167) | 0.6871 | 0.7750 | 0.8177 | 3.3798 | 3.4234 | 3.4895 |
| (0.167, −0.167, −0.333) | 0.6754 | 0.7751 | 0.8176 | 3.3539 | 3.4313 | 3.4830 |
| (0.167, −0.333, −0.167) | 0.6822 | 0.7672 | 0.8169 | 3.3788 | 3.4354 | 3.4695 |
| (0.167, 0.167, 0) | 0.6832 | 0.7867 | 0.8161 | 3.3746 | 3.4251 | 3.4592 |
| (0.333, 0, 0.5) | 0.6710 | 0.7640 | 0.8157 | 3.3749 | 3.4711 | 3.5092 |
| (0.167, 0.167, −0.167) | 0.6924 | 0.7885 | 0.8155 | 3.3595 | 3.4180 | 3.4811 |
| (0.167, 0, −0.167) | 0.6833 | 0.7802 | 0.8153 | 3.3527 | 3.4295 | 3.4774 |
| (0.333, 0, 0.167) | 0.6641 | 0.7594 | 0.8151 | 3.3819 | 3.4470 | 3.5097 |
| (0.333, 0.333, 0.333) | 0.6549 | 0.7619 | 0.8146 | 3.4083 | 3.4353 | 3.4940 |
| (0.333, 0.333, 0.5) | 0.6624 | 0.7557 | 0.8146 | 3.3977 | 3.4395 | 3.5016 |
| (0.333, −0.167, 0.333) | 0.6594 | 0.7573 | 0.8139 | 3.4021 | 3.4626 | 3.4971 |
| (0.333, 0.167, 0.167) | 0.6660 | 0.7672 | 0.8134 | 3.3822 | 3.4434 | 3.5016 |
| (0.333, 0.5, 0.167) | 0.6583 | 0.7561 | 0.8132 | 3.4087 | 3.4613 | 3.4805 |
| (0.333, −0.167, 0.167) | 0.6630 | 0.7530 | 0.8130 | 3.3979 | 3.4518 | 3.5042 |
| (0.333, 0.333, 0.167) | 0.6629 | 0.7650 | 0.8129 | 3.3981 | 3.4493 | 3.4788 |
| (0.333, 0.167, −0.333) | 0.6837 | 0.7646 | 0.8121 | 3.3672 | 3.4589 | 3.5148 |
| (0.333, 0.333, 0) | 0.6753 | 0.7619 | 0.8119 | 3.3841 | 3.4531 | 3.4856 |
| (0.333, 0.5, 0) | 0.6673 | 0.7516 | 0.8119 | 3.3892 | 3.4617 | 3.5039 |
| (0.333, −0.333, 0.167) | 0.6574 | 0.7523 | 0.8116 | 3.4125 | 3.4512 | 3.5030 |
| (0.333, 0.333, −0.333) | 0.6781 | 0.7544 | 0.8115 | 3.3827 | 3.4452 | 3.5115 |
| (0.333, 0.5, 0.333) | 0.6484 | 0.7589 | 0.8115 | 3.4245 | 3.4480 | 3.4745 |
| (0.333, −0.167, 0.5) | 0.6659 | 0.7605 | 0.8107 | 3.3845 | 3.4704 | 3.5079 |
| (0.333, −0.333, 0.333) | 0.6503 | 0.7564 | 0.8106 | 3.4203 | 3.4548 | 3.4861 |
| (0.333, 0.333, −0.167) | 0.6833 | 0.7575 | 0.8104 | 3.3774 | 3.4476 | 3.5105 |
| (0.333, 0.5, 0.5) | 0.6587 | 0.7545 | 0.8097 | 3.4098 | 3.4466 | 3.4854 |
| (0.333, 0, −0.333) | 0.6832 | 0.7668 | 0.8090 | 3.3637 | 3.4665 | 3.5137 |
| (0.333, −0.333, 0) | 0.6696 | 0.7490 | 0.8084 | 3.3863 | 3.4664 | 3.5078 |
| (0.333, −0.167, 0) | 0.6739 | 0.7509 | 0.8080 | 3.3757 | 3.4616 | 3.5043 |
| (0.333, 0.5, −0.167) | 0.6795 | 0.7485 | 0.8078 | 3.3816 | 3.4587 | 3.5094 |
| (0.333, −0.333, 0.5) | 0.6601 | 0.7569 | 0.8077 | 3.3967 | 3.4691 | 3.4889 |
| (0.333, 0.167, −0.167) | 0.6925 | 0.7676 | 0.8075 | 3.3640 | 3.4587 | 3.5004 |
| (0.333, 0.167, 0) | 0.6844 | 0.7702 | 0.8074 | 3.3702 | 3.4527 | 3.4932 |
| (0.333, 0.5, −0.333) | 0.6766 | 0.7483 | 0.8074 | 3.3895 | 3.4541 | 3.4951 |
| (0.333, 0, 0) | 0.6800 | 0.7628 | 0.8071 | 3.3668 | 3.4525 | 3.5091 |
| (0.333, −0.167, −0.333) | 0.6762 | 0.7601 | 0.8055 | 3.3692 | 3.4698 | 3.5043 |
| (0.5, 0.5, 0) | 0.6604 | 0.7379 | 0.8052 | 3.3889 | 3.4866 | 3.5175 |
| (0.5, 0, 0.5) | 0.6575 | 0.7643 | 0.8050 | 3.3979 | 3.4928 | 3.5139 |
| (0.333, −0.333, −0.333) | 0.6761 | 0.7514 | 0.8046 | 3.3789 | 3.4714 | 3.4943 |
| (0.333, −0.333, −0.167) | 0.6813 | 0.7474 | 0.8043 | 3.3744 | 3.4733 | 3.4994 |
| (0.333, 0, −0.167) | 0.6892 | 0.7670 | 0.8037 | 3.3595 | 3.4624 | 3.5041 |
| (0.5, 0, 0.333) | 0.6635 | 0.7631 | 0.8040 | 3.3897 | 3.4813 | 3.5164 |
| (0.333, −0.167, −0.167) | 0.6823 | 0.7542 | 0.8037 | 3.3648 | 3.4703 | 3.4985 |
| (0.5, 0.333, −0.167) | 0.6643 | 0.7450 | 0.8031 | 3.3934 | 3.4767 | 3.5194 |
| (0.5, 0.167, −0.333) | 0.6621 | 0.7588 | 0.8028 | 3.3988 | 3.4803 | 3.5157 |
| (0.5, 0.167, 0.5) | 0.6502 | 0.7619 | 0.8027 | 3.4037 | 3.4804 | 3.5028 |
| (0.5, 0.333, 0) | 0.6652 | 0.7459 | 0.8026 | 3.3823 | 3.4823 | 3.5127 |
| (0.5, 0.5, 0.167) | 0.6681 | 0.7415 | 0.8020 | 3.3970 | 3.4774 | 3.5038 |
| (0.5, 0.167, −0.167) | 0.6724 | 0.7556 | 0.8018 | 3.3812 | 3.4803 | 3.5200 |
| (0.5, 0.167, 0.333) | 0.6569 | 0.7626 | 0.8012 | 3.3902 | 3.4718 | 3.5110 |
| (0.5, 0, 0.167) | 0.6738 | 0.7622 | 0.8002 | 3.3738 | 3.4704 | 3.5257 |
| (0.5, 0.333, −0.333) | 0.6595 | 0.7508 | 0.8001 | 3.4155 | 3.4602 | 3.5018 |
| (0.5, 0.167, 0) | 0.6747 | 0.7571 | 0.7990 | 3.3708 | 3.4719 | 3.5279 |
| (0.5, 0.333, 0.167) | 0.6702 | 0.7518 | 0.7986 | 3.3860 | 3.4746 | 3.5046 |
| (0.5, 0.167, 0.167) | 0.6673 | 0.7613 | 0.7984 | 3.3750 | 3.4675 | 3.5237 |
| (0.5, 0.333, 0.5) | 0.6486 | 0.7571 | 0.7977 | 3.4211 | 3.4584 | 3.4871 |
| (0.5, 0, 0) | 0.6787 | 0.7627 | 0.7973 | 3.3664 | 3.4661 | 3.5350 |
| (0.5, 0.5, 0.333) | 0.6650 | 0.7501 | 0.7968 | 3.4183 | 3.4607 | 3.4846 |
| (0.5, 0.333, 0.333) | 0.6619 | 0.7576 | 0.7967 | 3.4016 | 3.4669 | 3.4944 |
| (0.5, 0.5, 0.5) | 0.6520 | 0.7553 | 0.7950 | 3.4388 | 3.4496 | 3.4698 |

BoltzTraP2 returned 0.8308 eV for the valence band's top and 3.3329 eV for the conduction band's bottom. Their difference is a gap of 2.502 eV, against 2.514 eV in the run that relaxed the cell, which had rVV10 and other settings. A semilocal gap is too narrow, and a hybrid functional widens it by mixing in exact exchange. In separate runs in our DFT code, the dielectric-dependent hybrid of r²SCAN made this state's gap 2.208 eV wider than r²SCAN did, so for transport the two sides were moved that much further apart. That matters only for carriers that heat excites across it, and leaves the masses as they are.

A series can swing between its points, so 40 further k-points beside the edges were calculated and kept out of the fit:

| k | V1 calculated | V1 fitted | C1 calculated | C1 fitted |
| --- | --- | --- | --- | --- |
| (0.012, −0.005, 0.341) | 0.8255 | 0.8254 | 3.3396 | 3.3397 |
| (0.009, 0.026, 0.315) | 0.8257 | 0.8257 | 3.3418 | 3.3416 |
| (−0.032, 0.016, 0.381) | 0.8230 | 0.8234 | 3.3362 | 3.3361 |
| (−0.059, 0.068, 0.295) | 0.8220 | 0.8224 | 3.3442 | 3.3438 |
| (0.012, −0.005, −0.493) | 0.8241 | 0.8241 | 3.3330 | 3.3330 |
| (0.009, 0.026, 0.481) | 0.8242 | 0.8243 | 3.3333 | 3.3332 |
| (−0.032, 0.016, −0.453) | 0.8251 | 0.8250 | 3.3345 | 3.3345 |
| (−0.059, 0.068, 0.462) | 0.8235 | 0.8236 | 3.3371 | 3.3369 |
| (0.012, 0.162, −0.493) | 0.8246 | 0.8246 | 3.3441 | 3.3441 |
| (0.009, 0.193, 0.481) | 0.8247 | 0.8247 | 3.3490 | 3.3495 |
| (−0.032, 0.183, −0.453) | 0.8249 | 0.8249 | 3.3496 | 3.3499 |
| (−0.059, 0.235, 0.462) | 0.8233 | 0.8236 | 3.3571 | 3.3579 |
| (0.178, −0.005, 0.174) | 0.8278 | 0.8279 | 3.3709 | 3.3711 |
| (0.175, 0.026, 0.148) | 0.8270 | 0.8270 | 3.3709 | 3.3704 |
| (0.135, 0.016, 0.214) | 0.8299 | 0.8298 | 3.3622 | 3.3622 |
| (0.108, 0.068, 0.129) | 0.8275 | 0.8274 | 3.3677 | 3.3668 |
| (0.178, −0.005, 0.341) | 0.8296 | 0.8298 | 3.3571 | 3.3571 |
| (0.175, 0.026, 0.315) | 0.8302 | 0.8303 | 3.3579 | 3.3577 |
| (0.135, 0.016, 0.381) | 0.8299 | 0.8297 | 3.3466 | 3.3461 |
| (0.108, 0.068, 0.295) | 0.8306 | 0.8303 | 3.3516 | 3.3508 |
| (0.178, −0.005, −0.493) | 0.8253 | 0.8254 | 3.3456 | 3.3455 |
| (0.175, 0.026, 0.481) | 0.8270 | 0.8271 | 3.3454 | 3.3451 |
| (0.135, 0.016, −0.453) | 0.8245 | 0.8243 | 3.3387 | 3.3386 |
| (0.108, 0.068, 0.462) | 0.8279 | 0.8276 | 3.3390 | 3.3384 |
| (0.178, −0.005, −0.326) | 0.8174 | 0.8173 | 3.3442 | 3.3442 |
| (0.175, 0.026, −0.352) | 0.8192 | 0.8191 | 3.3427 | 3.3425 |
| (0.135, 0.016, −0.286) | 0.8174 | 0.8180 | 3.3430 | 3.3429 |
| (0.108, 0.068, −0.371) | 0.8218 | 0.8220 | 3.3385 | 3.3382 |
| (0.178, 0.162, 0.341) | 0.8299 | 0.8299 | 3.3625 | 3.3624 |
| (0.175, 0.193, 0.315) | 0.8291 | 0.8291 | 3.3689 | 3.3698 |
| (0.135, 0.183, 0.381) | 0.8301 | 0.8299 | 3.3569 | 3.3574 |
| (0.108, 0.235, 0.295) | 0.8282 | 0.8280 | 3.3728 | 3.3754 |
| (0.178, 0.162, −0.493) | 0.8273 | 0.8273 | 3.3500 | 3.3498 |
| (0.175, 0.193, 0.481) | 0.8281 | 0.8281 | 3.3546 | 3.3551 |
| (0.135, 0.183, −0.453) | 0.8263 | 0.8261 | 3.3478 | 3.3483 |
| (0.108, 0.235, 0.462) | 0.8281 | 0.8278 | 3.3580 | 3.3597 |
| (0.178, −0.171, 0.341) | 0.8269 | 0.8270 | 3.3724 | 3.3724 |
| (0.175, −0.141, 0.315) | 0.8276 | 0.8278 | 3.3710 | 3.3715 |
| (0.135, −0.15, 0.381) | 0.8279 | 0.8278 | 3.3595 | 3.3592 |
| (0.108, −0.099, 0.295) | 0.8293 | 0.8289 | 3.3580 | 3.3586 |

Over all the bands, weighted by how near each level is to its edge, the root mean square miss is 0.8 meV. The series overshoots the calculated edges by 1 meV at most.

### Valleys and band edges

A valley is a minimum of a band's distance from the gap. Minima with a barrier of under 15 meV between them count as one valley, which is placed at a point of symmetry if it holds one, and its depth is that of its lowest point. These lie within 0.3 eV of their edge. Copies are those that symmetry makes, less any that are joined in that way, and more copies or bands hold more carriers at the same energy.

| Carriers | k | Depth (eV) | Copies | Bands |
| --- | --- | --- | --- | --- |
| holes | (0, 0, 0) | 0.000 | 1 | 1 |
| holes | (0, 0, 0.5) | 0.034 | 1 | 1 |
| holes | (0, 0.5, 0) | 0.135 | 1 | 1 |
| holes | (0.5, 0, 0) | 0.173 | 1 | 1 |
| holes | (0.5, 0, 0) | 0.223 | 1 | 1 |
| holes | (0, 0, 0.5) | 0.258 | 1 | 1 |
| holes | (0.5, 0, 0.5) | 0.299 | 1 | 1 |
| electrons | (0, 0, 0.5) | 0.000 | 1 | 1 |
| electrons | (0.042, 0.292, −0.354) | 0.056 | 2 | 1 |
| electrons | (0, 0.5, 0.5) | 0.109 | 1 | 1 |
| electrons | (0, 0, 0) | 0.179 | 1 | 1 |
| electrons | (0, 0.5, 0) | 0.206 | 1 | 1 |
| electrons | (0, 0, 0) | 0.246 | 1 | 1 |
| electrons | (0.5, 0.5, 0.5) | 0.286 | 1 | 1 |

The highest valence band is 0.04 eV wide among the calculated points, and the lowest conduction band 0.11 eV.

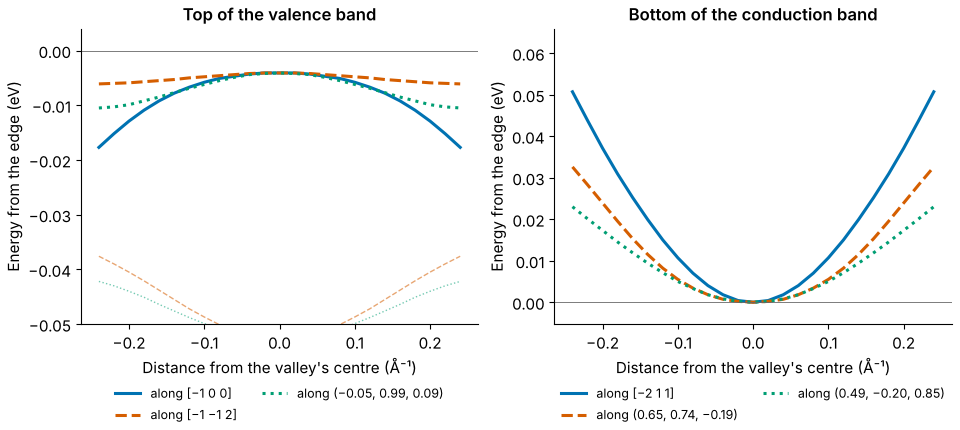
The interpolated bands of La2Cr5O18 (S3) near each edge, in r²SCAN, along the three principal axes of that side's conductivity. Thick lines are the band at the edge, and thin ones any of the next three that come into view. The two panels have their own scales.

The band at the holes' edge, in eV from that edge, through k = (0, 0, 0):

| Distance (Å⁻¹) | Along [−1 0 0] | Along [−1 −1 2] | Along (−0.05, 0.99, 0.09) |
| --- | --- | --- | --- |
| −0.24 | −0.0177 | −0.0061 | −0.0105 |
| −0.22 | −0.0152 | −0.0060 | −0.0103 |
| −0.20 | −0.0129 | −0.0059 | −0.0099 |
| −0.18 | −0.0109 | −0.0057 | −0.0092 |
| −0.16 | −0.0092 | −0.0055 | −0.0085 |
| −0.14 | −0.0078 | −0.0053 | −0.0077 |
| −0.12 | −0.0067 | −0.0050 | −0.0069 |
| −0.10 | −0.0058 | −0.0048 | −0.0062 |
| −0.08 | −0.0051 | −0.0046 | −0.0055 |
| −0.06 | −0.0047 | −0.0044 | −0.0049 |
| −0.04 | −0.0043 | −0.0042 | −0.0044 |
| −0.02 | −0.0041 | −0.0041 | −0.0042 |
| 0.00 | −0.0041 | −0.0041 | −0.0041 |
| 0.02 | −0.0041 | −0.0041 | −0.0042 |
| 0.04 | −0.0043 | −0.0042 | −0.0044 |
| 0.06 | −0.0047 | −0.0044 | −0.0049 |
| 0.08 | −0.0051 | −0.0046 | −0.0055 |
| 0.10 | −0.0058 | −0.0048 | −0.0062 |
| 0.12 | −0.0067 | −0.0050 | −0.0069 |
| 0.14 | −0.0078 | −0.0053 | −0.0077 |
| 0.16 | −0.0092 | −0.0055 | −0.0085 |
| 0.18 | −0.0109 | −0.0057 | −0.0092 |
| 0.20 | −0.0129 | −0.0059 | −0.0099 |
| 0.22 | −0.0152 | −0.0060 | −0.0103 |
| 0.24 | −0.0177 | −0.0061 | −0.0105 |

Its rise is its mean move away from the gap at ±0.04 Å⁻¹, and a parabola has m/mₑ = 3.81 eV Å² × k² over that rise. These masses are the fitted series' at this one point, and the next section's average over all the warm carriers. A rise that is smaller than the fit's miss of 0.8 meV gives only a rough one.

| Along | Rise (meV) | Mass (mₑ) |
| --- | --- | --- |
| [−1 0 0] | 0.20 | flat |
| [−1 −1 2] | 0.10 | flat |
| (−0.05, 0.99, 0.09) | 0.30 | 20 |

The band at the electrons' edge, in eV from that edge, through k = (0, 0, 0.5):

| Distance (Å⁻¹) | Along [−2 1 1] | Along (0.65, 0.74, −0.19) | Along (0.49, −0.20, 0.85) |
| --- | --- | --- | --- |
| −0.24 | 0.0507 | 0.0326 | 0.0230 |
| −0.22 | 0.0438 | 0.0283 | 0.0201 |
| −0.20 | 0.0371 | 0.0239 | 0.0173 |
| −0.18 | 0.0309 | 0.0195 | 0.0145 |
| −0.16 | 0.0252 | 0.0153 | 0.0119 |
| −0.14 | 0.0199 | 0.0115 | 0.0094 |
| −0.12 | 0.0150 | 0.0082 | 0.0071 |
| −0.10 | 0.0107 | 0.0055 | 0.0050 |
| −0.08 | 0.0070 | 0.0034 | 0.0033 |
| −0.06 | 0.0040 | 0.0018 | 0.0018 |
| −0.04 | 0.0018 | 0.0007 | 0.0008 |
| −0.02 | 0.0004 | 0.0002 | 0.0002 |
| 0.00 | 0.0000 | 0.0000 | 0.0000 |
| 0.02 | 0.0004 | 0.0002 | 0.0002 |
| 0.04 | 0.0018 | 0.0007 | 0.0008 |
| 0.06 | 0.0040 | 0.0018 | 0.0018 |
| 0.08 | 0.0070 | 0.0034 | 0.0033 |
| 0.10 | 0.0107 | 0.0055 | 0.0050 |
| 0.12 | 0.0150 | 0.0082 | 0.0071 |
| 0.14 | 0.0199 | 0.0115 | 0.0094 |
| 0.16 | 0.0252 | 0.0153 | 0.0119 |
| 0.18 | 0.0309 | 0.0195 | 0.0145 |
| 0.20 | 0.0371 | 0.0239 | 0.0173 |
| 0.22 | 0.0438 | 0.0283 | 0.0201 |
| 0.24 | 0.0507 | 0.0326 | 0.0230 |

Its rises and masses are found in the same way. A rise that is smaller than the fit's miss gives only a rough mass.

| Along | Rise (meV) | Mass (mₑ) |
| --- | --- | --- |
| [−2 1 1] | 1.80 | 3.4 |
| (0.65, 0.74, −0.19) | 0.70 | 8.7 |
| (0.49, −0.20, 0.85) | 0.80 | 7.6 |

### Effective masses

The mass that counts for conduction averages over every valley and band that the carriers occupy. With one time τ between collisions, σ = ne²τ/m, so the calculated σ/τ and n give the tensor 1/m without any knowledge of τ.

For holes at 300 K, BoltzTraP2 returned these densities and conductivities, with σ/τ in 10¹⁶ S/(m s):

| Fermi level into the band (eV) | Holes per cm³ | xx | xy | xz | yy | yz | zz |
| --- | --- | --- | --- | --- | --- | --- | --- |
| −0.310 | 1.12×10¹⁶ | 0.0013 | 0.0001 | 0.0000 | 0.0001 | 0.0000 | 0.0002 |
| −0.290 | 2.43×10¹⁶ | 0.0029 | 0.0001 | 0.0000 | 0.0002 | 0.0000 | 0.0004 |
| −0.270 | 5.26×10¹⁶ | 0.0062 | 0.0003 | 0.0000 | 0.0005 | 0.0000 | 0.0009 |
| −0.250 | 1.14×10¹⁷ | 0.0134 | 0.0006 | 0.0001 | 0.0011 | −0.0001 | 0.0020 |
| −0.230 | 2.47×10¹⁷ | 0.0291 | 0.0012 | 0.0002 | 0.0024 | −0.0002 | 0.0042 |
| −0.210 | 5.35×10¹⁷ | 0.0631 | 0.0027 | 0.0005 | 0.0052 | −0.0003 | 0.0092 |
| −0.190 | 1.16×10¹⁸ | 0.1366 | 0.0058 | 0.0011 | 0.0112 | −0.0008 | 0.0199 |
| −0.170 | 2.51×10¹⁸ | 0.2960 | 0.0125 | 0.0023 | 0.0243 | −0.0016 | 0.0431 |
| −0.150 | 5.44×10¹⁸ | 0.6407 | 0.0272 | 0.0050 | 0.0526 | −0.0036 | 0.0932 |
| −0.130 | 1.18×10¹⁹ | 1.3847 | 0.0588 | 0.0107 | 0.1137 | −0.0077 | 0.2012 |
| −0.110 | 2.54×10¹⁹ | 2.9822 | 0.1268 | 0.0227 | 0.2451 | −0.0169 | 0.4327 |
| −0.090 | 5.46×10¹⁹ | 6.3750 | 0.2720 | 0.0466 | 0.5243 | −0.0375 | 0.9223 |

Between those rows, the 1.0×10¹⁷ holes per cm³ of a net doping of 10¹⁷ have this σ/τ, in the same unit:

```
    0.011780     0.000499     0.000092
    0.000499     0.000967    -0.000065
    0.000092    -0.000065     0.001714
```

Dividing by ne²/mₑ = 0.2818, also in that unit, gives 1/m in 1/mₑ:

```
    0.04180     0.00177     0.00033
    0.00177     0.00343    -0.00023
    0.00033    -0.00023     0.00608
```

Its principal masses are 24 along [1 0 0], over 30 along [−1 −1 2] and over 30 along (−0.05, 0.99, 0.09). The conductivity mass of grains side by side is their harmonic mean, 58.5 mₑ, which says only that the band is flat and its carriers are localised. The Fermi level lies 0.253 eV from the edge, inside the gap, where one parabolic band of free electrons would hold 1.39×10¹⁵ per cm³. The density-of-states mass is therefore (1.00×10¹⁷/1.39×10¹⁵)^(2/3) = 17.3 mₑ.

With four different tenths of the k-points left out of the fit, though never the two at the edges, the conductivity mass is 59.10, 58.80, 58.66 and 58.56. Its largest change, 0.64 mₑ, is taken as the error from the sampling.

For electrons at 300 K, BoltzTraP2 returned these densities and conductivities, with σ/τ in 10¹⁶ S/(m s):

| Fermi level into the band (eV) | Electrons per cm³ | xx | xy | xz | yy | yz | zz |
| --- | --- | --- | --- | --- | --- | --- | --- |
| −0.280 | 1.19×10¹⁶ | 0.0023 | −0.0004 | −0.0007 | 0.0026 | 0.0005 | 0.0017 |
| −0.260 | 2.58×10¹⁶ | 0.0050 | −0.0008 | −0.0016 | 0.0056 | 0.0012 | 0.0038 |
| −0.240 | 5.59×10¹⁶ | 0.0109 | −0.0017 | −0.0035 | 0.0122 | 0.0026 | 0.0082 |
| −0.220 | 1.21×10¹⁷ | 0.0237 | −0.0036 | −0.0076 | 0.0265 | 0.0055 | 0.0177 |
| −0.200 | 2.63×10¹⁷ | 0.0513 | −0.0078 | −0.0164 | 0.0573 | 0.0120 | 0.0384 |
| −0.180 | 5.69×10¹⁷ | 0.1112 | −0.0170 | −0.0355 | 0.1243 | 0.0260 | 0.0832 |
| −0.160 | 1.23×10¹⁸ | 0.2410 | −0.0368 | −0.0770 | 0.2692 | 0.0564 | 0.1803 |
| −0.140 | 2.67×10¹⁸ | 0.5218 | −0.0798 | −0.1667 | 0.5827 | 0.1221 | 0.3903 |
| −0.120 | 5.78×10¹⁸ | 1.1287 | −0.1725 | −0.3606 | 1.2593 | 0.2638 | 0.8439 |
| −0.100 | 1.25×10¹⁹ | 2.4358 | −0.3718 | −0.7780 | 2.7124 | 0.5683 | 1.8190 |
| −0.080 | 2.69×10¹⁹ | 5.2298 | −0.7963 | −1.6689 | 5.7993 | 1.2151 | 3.8959 |
| −0.060 | 5.74×10¹⁹ | 11.1105 | −1.6833 | −3.5383 | 12.2113 | 2.5590 | 8.2335 |

Between those rows, the 1.0×10¹⁷ electrons per cm³ of a net doping of 10¹⁷ have this σ/τ, in the same unit:

```
    0.019545    -0.002990    -0.006247
   -0.002990     0.021843     0.004576
   -0.006247     0.004576     0.014626
```

Dividing by ne²/mₑ = 0.2818, also in that unit, gives 1/m in 1/mₑ:

```
    0.06936    -0.01061    -0.02217
   -0.01061     0.07751     0.01624
   -0.02217     0.01624     0.05190
```

Its principal masses are 10 along [−2 1 1], 16 along (0.65, 0.74, −0.19) and 28 along (0.49, −0.20, 0.85). The conductivity mass of grains side by side is their harmonic mean, 15.1 mₑ. The Fermi level lies 0.225 eV from the edge, inside the gap, where one parabolic band of free electrons would hold 4.17×10¹⁵ per cm³. The density-of-states mass is therefore (1.00×10¹⁷/4.17×10¹⁵)^(2/3) = 8.31 mₑ.

With four different tenths of the k-points left out of the fit, though never the two at the edges, the conductivity mass is 15.35, 15.08, 15.09 and 15.17. Its largest change, 0.26 mₑ, is taken as the error from the sampling. BoltzTraP2's four fits and sums, for both carriers, took 41 s on 4 CPUs (AMD EPYC).

Hotter carriers reach further from the edge, where a band is no longer a parabola and other valleys begin:

| Carriers | T (K) | Lightest | Middle | Heaviest | Conductivity mass | Density-of-states mass |
| --- | --- | --- | --- | --- | --- | --- |
| holes | 300 | 23.9 | over 30 | over 30 | over 30 | 17.3 |
| holes | 600 | over 30 | over 30 | over 30 | over 30 | 12.2 |
| holes | 900 | over 30 | over 30 | over 30 | over 30 | 10.1 |
| electrons | 300 | 10.0 | 15.6 | 28.4 | 15.1 | 8.31 |
| electrons | 600 | 17.8 | 29.6 | over 30 | 26.6 | 8.29 |
| electrons | 900 | 25.7 | over 30 | over 30 | over 30 | 8.00 |

### The undoped crystal

A band holds carriers as N = 2(m kT/2πħ²)^(3/2) levels at its edge would, with m the density-of-states mass above. Heat then excites nᵢ = √(N_c N_v) exp(−E_g/2kT) of each kind. The gap is 2.502 + 2.208 = 4.710 eV, with the correction from the dielectric-dependent hybrid of r²SCAN, and is kept at its value for atoms at rest. Hybrids differ in how much exact exchange they mix in, and so in the gap. In the calculation of this polymorph's optics, HSE06 widens it by 3.637 − 2.513 = 1.124 eV. That would multiply nᵢ at 300 K by exp((2.208 − 1.124) eV/2kT), which is about 1.3×10⁹, and shows how uncertain nᵢ is.

| T (K) | N_c (per cm³) | N_v (per cm³) | E_g/2kT | nᵢ (per cm³) | Fermi level above the valence top (eV) |
| --- | --- | --- | --- | --- | --- |
| 300 | 6.01×10²⁰ | 1.81×10²¹ | 91.10 | 2.85×10⁻¹⁹ | 2.369 |
| 600 | 1.69×10²¹ | 3.01×10²¹ | 45.55 | 37.3 | 2.370 |
| 900 | 2.95×10²¹ | 4.18×10²¹ | 30.37 | 2.28×10⁸ | 2.369 |

### Limits

A mass's error bar is its largest change when a tenth of the k-points is left out of the fit. That covers the sampling alone, and not the functional or the model. No Boltzmann mobility is given for holes. The holes' conductivity mass is over 3 electron masses, so they would go only about an atomic spacing between collisions, and band transport doesn't describe them. No Boltzmann mobility is given for electrons. The electrons' conductivity mass is over 3 electron masses, so they would go only about an atomic spacing between collisions, and band transport doesn't describe them. Whether the crystal can be doped is a question for its defects.

## Thermoelectric transport in La2Cr5O18 (S3)

The bands are VASP's, in r²SCAN, with a Hubbard U where the polymorph has one.

The values are those of state S3, which stands for the polymorph. The bands, and any rates of scattering, are those of the calculation of the carriers.

### From the bands alone

The Seebeck coefficient S is the mean entropy that a carrier takes with it, over its charge. It depends on how the time between collisions changes with energy, and not on its size, so with few carriers, all of one kind, the bands nearly settle it. Rigid bands are filled to each doping. Two simple models show how much it hangs on the scattering: one time for all carriers, and a rate in proportion to the density of states, as sound waves give. σ/τ is the conductivity for each second of that one time. A mean S is tr(σS)/tr σ, in which each direction counts by its conductivity, so off-diagonal terms can put it outside the three entries shown. The second model's rate can turn the sign of S, which is that model's doing and no prediction. Where heat excites about as many carriers as the doping gives, electrons and holes cancel in S, which then hangs on the gap and on the ratio of their times.

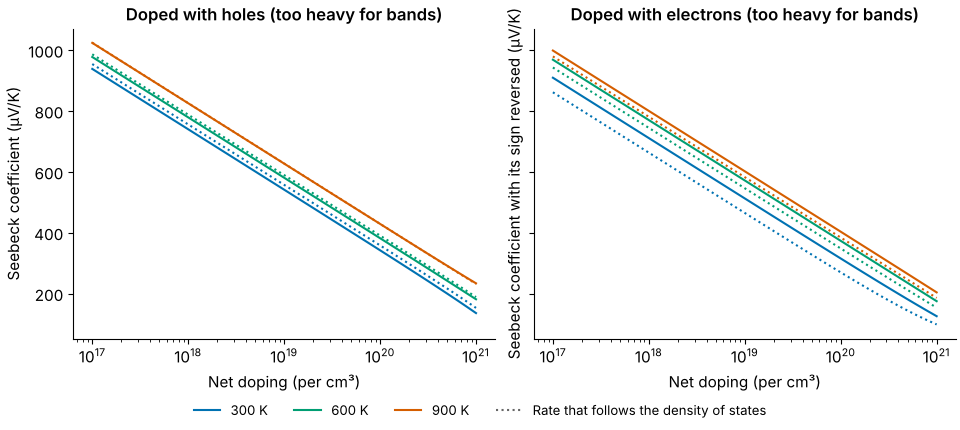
The Seebeck coefficient of La2Cr5O18 (S3) from its bands alone, for grains side by side. Solid lines give every carrier the same time between collisions, and dotted ones a rate of scattering in proportion to the density of states. Where the carriers are too heavy for bands, the values are only formal.

With holes, which are too heavy for band transport, so that these are formal values, BoltzTraP2's sums give the following, with S in μV/K:

| T (K) | Net doping per cm³ | Fermi level into the band (eV) | S xx | S yy | S zz | Mean S | Mean S in the second model | σ/τ (S/(m s)) |
| --- | --- | --- | --- | --- | --- | --- | --- | --- |
| 300 | 10¹⁷ | −0.253 | +937 | +961 | +925 | +938 | +954 | 4.82×10¹³ |
| 300 | 3×10¹⁷ | −0.225 | +843 | +866 | +830 | +844 | +860 | 1.45×10¹⁴ |
| 300 | 10¹⁸ | −0.194 | +739 | +762 | +726 | +740 | +756 | 4.82×10¹⁴ |
| 300 | 3×10¹⁸ | −0.165 | +644 | +667 | +632 | +645 | +661 | 1.45×10¹⁵ |
| 300 | 10¹⁹ | −0.134 | +540 | +564 | +528 | +541 | +557 | 4.81×10¹⁵ |
| 300 | 3×10¹⁹ | −0.106 | +445 | +469 | +433 | +446 | +462 | 1.44×10¹⁶ |
| 300 | 10²⁰ | −0.074 | +341 | +365 | +329 | +342 | +358 | 4.74×10¹⁶ |
| 300 | 3×10²⁰ | −0.044 | +244 | +271 | +233 | +246 | +262 | 1.37×10¹⁷ |
| 300 | 10²¹ | −0.006 | +132 | +168 | +128 | +136 | +153 | 4.02×10¹⁷ |
| 600 | 10¹⁷ | −0.533 | +962 | +1043 | +1014 | +977 | +986 | 2.94×10¹³ |
| 600 | 3×10¹⁷ | −0.476 | +867 | +949 | +920 | +883 | +892 | 8.81×10¹³ |
| 600 | 10¹⁸ | −0.414 | +763 | +845 | +816 | +779 | +788 | 2.94×10¹⁴ |
| 600 | 3×10¹⁸ | −0.357 | +668 | +750 | +721 | +684 | +693 | 8.81×10¹⁴ |
| 600 | 10¹⁹ | −0.295 | +565 | +646 | +618 | +581 | +589 | 2.93×10¹⁵ |
| 600 | 3×10¹⁹ | −0.238 | +470 | +552 | +523 | +486 | +495 | 8.78×10¹⁵ |
| 600 | 10²⁰ | −0.175 | +365 | +449 | +420 | +382 | +390 | 2.90×10¹⁶ |
| 600 | 3×10²⁰ | −0.116 | +269 | +355 | +327 | +287 | +295 | 8.48×10¹⁶ |
| 600 | 10²¹ | −0.046 | +160 | +256 | +231 | +181 | +188 | 2.57×10¹⁷ |
| 900 | 10¹⁷ | −0.825 | +991 | +1114 | +1078 | +1024 | +1024 | 2.22×10¹³ |
| 900 | 3×10¹⁷ | −0.740 | +897 | +1020 | +984 | +929 | +930 | 6.67×10¹³ |
| 900 | 10¹⁸ | −0.647 | +793 | +916 | +880 | +825 | +826 | 2.22×10¹⁴ |
| 900 | 3×10¹⁸ | −0.561 | +698 | +821 | +785 | +731 | +731 | 6.66×10¹⁴ |
| 900 | 10¹⁹ | −0.468 | +595 | +717 | +682 | +627 | +627 | 2.22×10¹⁵ |
| 900 | 3×10¹⁹ | −0.383 | +500 | +623 | +587 | +532 | +533 | 6.65×10¹⁵ |
| 900 | 10²⁰ | −0.288 | +396 | +519 | +484 | +429 | +429 | 2.20×10¹⁶ |
| 900 | 3×10²⁰ | −0.201 | +301 | +426 | +391 | +335 | +334 | 6.49×10¹⁶ |
| 900 | 10²¹ | −0.100 | +196 | +326 | +291 | +234 | +232 | 2.04×10¹⁷ |

With four different tenths of the k-points left out of the fit, the mean S at 300 K and 10¹⁹ holes per cm³ is +541.3, +541.4, +541.1 and +541.2.

With electrons, which are too heavy for band transport, so that these are formal values, BoltzTraP2's sums give the following, with S in μV/K:

| T (K) | Net doping per cm³ | Fermi level into the band (eV) | S xx | S yy | S zz | Mean S | Mean S in the second model | σ/τ (S/(m s)) |
| --- | --- | --- | --- | --- | --- | --- | --- | --- |
| 300 | 10¹⁷ | −0.225 | −952 | −884 | −902 | −909 | −861 | 1.87×10¹⁴ |
| 300 | 3×10¹⁷ | −0.197 | −858 | −790 | −807 | −815 | −767 | 5.60×10¹⁴ |
| 300 | 10¹⁸ | −0.165 | −754 | −686 | −704 | −711 | −663 | 1.87×10¹⁵ |
| 300 | 3×10¹⁸ | −0.137 | −659 | −591 | −609 | −616 | −568 | 5.60×10¹⁵ |
| 300 | 10¹⁹ | −0.106 | −556 | −488 | −505 | −513 | −465 | 1.86×10¹⁶ |
| 300 | 3×10¹⁹ | −0.077 | −462 | −393 | −411 | −418 | −371 | 5.54×10¹⁶ |
| 300 | 10²⁰ | −0.045 | −360 | −289 | −307 | −315 | −269 | 1.81×10¹⁷ |
| 300 | 3×10²⁰ | −0.014 | −270 | −195 | −214 | −223 | −181 | 5.08×10¹⁷ |
| 300 | 10²¹ | +0.026 | −176 | −92 | −112 | −125 | −98 | 1.40×10¹⁸ |
| 600 | 10¹⁷ | −0.503 | −995 | −945 | −967 | −968 | −943 | 1.06×10¹⁴ |
| 600 | 3×10¹⁷ | −0.447 | −900 | −850 | −873 | −874 | −848 | 3.18×10¹⁴ |
| 600 | 10¹⁸ | −0.384 | −796 | −746 | −769 | −770 | −744 | 1.06×10¹⁵ |
| 600 | 3×10¹⁸ | −0.328 | −701 | −652 | −674 | −675 | −650 | 3.18×10¹⁵ |
| 600 | 10¹⁹ | −0.265 | −598 | −548 | −570 | −572 | −546 | 1.06×10¹⁶ |
| 600 | 3×10¹⁹ | −0.208 | −503 | −453 | −476 | −477 | −451 | 3.16×10¹⁶ |
| 600 | 10²⁰ | −0.145 | −399 | −349 | −372 | −373 | −348 | 1.04×10¹⁷ |
| 600 | 3×10²⁰ | −0.086 | −303 | −254 | −278 | −279 | −254 | 3.03×10¹⁷ |
| 600 | 10²¹ | −0.016 | −196 | −151 | −175 | −175 | −153 | 9.09×10¹⁷ |
| 900 | 10¹⁷ | −0.798 | −1011 | −982 | −1002 | −999 | −979 | 7.16×10¹³ |
| 900 | 3×10¹⁷ | −0.713 | −916 | −887 | −908 | −904 | −885 | 2.15×10¹⁴ |
| 900 | 10¹⁸ | −0.620 | −812 | −783 | −804 | −800 | −781 | 7.16×10¹⁴ |
| 900 | 3×10¹⁸ | −0.534 | −718 | −688 | −709 | −706 | −686 | 2.15×10¹⁵ |
| 900 | 10¹⁹ | −0.441 | −614 | −585 | −606 | −602 | −582 | 7.15×10¹⁵ |
| 900 | 3×10¹⁹ | −0.355 | −519 | −490 | −511 | −507 | −488 | 2.14×10¹⁶ |
| 900 | 10²⁰ | −0.261 | −415 | −386 | −407 | −403 | −384 | 7.08×10¹⁶ |
| 900 | 3×10²⁰ | −0.174 | −320 | −292 | −313 | −308 | −289 | 2.07×10¹⁷ |
| 900 | 10²¹ | −0.074 | −213 | −188 | −209 | −204 | −185 | 6.38×10¹⁷ |

With four different tenths of the k-points left out of the fit, the mean S at 300 K and 10¹⁹ electrons per cm³ is −512.8, −511.4, −512.3 and −512.0.

### Limits

The error bar on a Seebeck coefficient from the bands alone is its largest change when a tenth of the k-points is left out of the fit. That covers the sampling alone, and not the functional or the model. No power factor is given for holes. The holes' conductivity mass is over 3 electron masses, so they would go only about an atomic spacing between collisions, and band transport doesn't describe them. No power factor is given for electrons. The electrons' conductivity mass is over 3 electron masses, so they would go only about an atomic spacing between collisions, and band transport doesn't describe them. The holes are so heavy that they may hop, and the Seebeck coefficient of a band then doesn't apply. The electrons are so heavy that they may hop, and the Seebeck coefficient of a band then doesn't apply. The bands are taken as rigid, and as they are at 0 K. Whether the crystal can be doped so far, or survives these temperatures, isn't decided here.
